# Simulated properties of Np5Ge4F28, polymorph S4 (part 1 of 2)

The nominal charges in Np5Ge4F28 are Np +4, Ge +2 and F -1. A structure search gave the polymorphs and their orderings their names. “The learned potential” is the interatomic potential of that search. PET-MAD and PET-OMat are open learned potentials, and are named wherever they're used. Our DFT code, like VASP, is a plane-wave DFT code. These logs supplement a report on the compound, whose other calculations supply the inputs that aren't derived here.

F3-1, one ordering of polymorph S4, as partly relaxed in r²SCAN+rVV10 with no U, in fractional coordinates:
P1; a 8.314, b 8.408, c 8.599, α 76.6, β 88.9, γ 86.5
Np 0.920 0.702 0.024
Np 0.274 0.086 0.957
Np 0.766 0.193 0.065
Np 0.023 0.211 0.498
Np 0.000 0.667 0.517
Ge 0.475 0.720 0.808
Ge 0.569 0.803 0.332
Ge 0.531 0.286 0.640
Ge 0.381 0.444 0.191
F 0.692 0.735 0.850
F 0.137 0.557 0.079
F 0.992 0.667 0.776
F 0.684 0.694 0.193
F 0.013 0.195 0.954
F 0.480 0.518 0.966
F 0.788 0.161 0.584
F 0.258 0.279 0.414
F 0.941 0.174 0.260
F 0.178 0.089 0.703
F 0.497 0.071 0.738
F 0.583 0.293 0.224
F 0.011 0.398 0.649
F 0.946 0.467 0.359
F 0.351 0.323 0.782
F 0.823 0.452 0.038
F 0.103 0.878 0.946
F 0.020 0.927 0.512
F 0.982 0.773 0.254
F 0.247 0.960 0.193
F 0.804 0.958 0.987
F 0.413 0.822 0.972
F 0.727 0.693 0.501
F 0.247 0.631 0.509
F 0.673 0.301 0.815
F 0.290 0.286 0.104
F 0.526 0.086 0.043
F 0.711 0.972 0.291
Np has 7 or 8 F at 2.05–2.45 Å; Ge has 3 F at 1.84–2.06 Å.
By those neighbours, the Np polyhedra share corners and edges with one another and form a three-dimensional network; the Ge polyhedra share corners with one another and form isolated groups. All the bonds between cations and anions together form a three-dimensional network.

F3-2, an ordering of polymorph S4, as partly relaxed in r²SCAN+rVV10 with no U, in fractional coordinates:
P1; a 8.188, b 8.466, c 8.498, α 91.6, β 90.3, γ 97.0
Np 0.817 0.603 0.616
Np 0.264 0.880 0.999
Np 0.916 0.242 0.968
Np 0.823 0.082 0.461
Np 0.353 0.010 0.501
Ge 0.300 0.489 0.714
Ge 0.141 0.524 0.315
Ge 0.455 0.316 0.077
Ge 0.739 0.767 0.048
F 0.308 0.648 0.879
F 0.451 0.115 0.978
F 0.276 0.949 0.748
F 0.206 0.698 0.188
F 0.782 0.986 0.998
F 0.480 0.407 0.882
F 0.905 0.855 0.591
F 0.823 0.344 0.519
F 0.783 0.881 0.305
F 0.878 0.135 0.732
F 0.076 0.580 0.664
F 0.598 0.598 0.496
F 0.599 0.957 0.596
F 0.583 0.122 0.355
F 0.827 0.436 0.832
F 0.514 0.822 0.080
F 0.118 0.094 0.001
F 0.104 0.099 0.489
F 0.286 0.005 0.241
F 0.922 0.182 0.235
F 0.017 0.787 0.938
F 0.152 0.350 0.840
F 0.283 0.763 0.473
F 0.416 0.242 0.592
F 0.679 0.714 0.816
F 0.685 0.320 0.092
F 0.027 0.451 0.119
F 0.948 0.611 0.370
Np has 7 or 8 F at 2.06–2.40 Å; Ge has 3 or 4 F at 1.85–2.23 Å.
By those neighbours, the Np polyhedra share corners and edges with one another and form a three-dimensional network; the Ge polyhedra share corners with one another and form isolated groups. All the bonds between cations and anions together form a three-dimensional network.

A calculation below may use another cell or other axes, or relax the structure again.

## Magnetism of Np5Ge4F28, polymorph S4

The report has this polymorph's magnetic study, which fixed its Hubbard U as follows.

Our DFT code, linear response in r²SCAN+U, polymorph S4, in a first state, with U in = Np 4.0 eV, cell repeated 1×1×1
Crystal: 37 atoms, lattice volume = 574.790 Å³
Np (atom 32 and its equivalents): n₀ = 3.4726, χ₀ = -0.1260 eV⁻¹, χ = -0.0899 eV⁻¹, U = 3.188 eV
Np (atom 33 and its equivalents): n₀ = 3.4528, χ₀ = -0.1145 eV⁻¹, χ = -0.0849 eV⁻¹, U = 3.044 eV
Np (atom 34 and its equivalents): n₀ = 3.4456, χ₀ = -0.1174 eV⁻¹, χ = -0.0863 eV⁻¹, U = 3.075 eV
Np (atom 35 and its equivalents): n₀ = 3.5206, χ₀ = -0.1278 eV⁻¹, χ = -0.0901 eV⁻¹, U = 3.277 eV
Np (atom 36 and its equivalents): n₀ = 3.4772, χ₀ = -0.1203 eV⁻¹, χ = -0.0877 eV⁻¹, U = 3.090 eV

Our DFT code, linear response in r²SCAN+U, polymorph S4, in the lowest state of that study, with U in = Np 3.13 eV, cell repeated 1×1×1
Crystal: 37 atoms, lattice volume = 574.790 Å³
Np (atom 32 and its equivalents): n₀ = 3.5075, χ₀ = -0.1405 eV⁻¹, χ = -0.0959 eV⁻¹, U = 3.306 eV
Np (atom 33 and its equivalents): n₀ = 3.4865, χ₀ = -0.1272 eV⁻¹, χ = -0.0908 eV⁻¹, U = 3.154 eV
Np (atom 34 and its equivalents): n₀ = 3.4799, χ₀ = -0.1312 eV⁻¹, χ = -0.0925 eV⁻¹, U = 3.195 eV
Np (atom 35 and its equivalents): n₀ = 3.5540, χ₀ = -0.1395 eV⁻¹, χ = -0.0950 eV⁻¹, U = 3.354 eV
Np (atom 36 and its equivalents): n₀ = 3.5114, χ₀ = -0.1330 eV⁻¹, χ = -0.0933 eV⁻¹, U = 3.192 eV

U by element, polymorph S4. The U used comes from the state before the last search, as the mean over that element's sites, and the last column is how far it moves when recalculated in that search's lowest state
element  U used (eV)  from             change (eV)
Np       3.13         linear response  0.11

## Charges and bonding of Np5Ge4F28 in polymorph S4

Values are for ordering F3-1 (P1) alone. It stands for 89% of this polymorph's weight at 300 K, which includes any orderings that have no DFT of their own.

Bader's analysis divides space at the surfaces across which the electron density has no gradient, so that each nucleus has a basin. The basins were found in the density of all electrons, rebuilt from the projector-augmented waves, with the weights of Yu and Trinkle in critic2. The smooth valence density was then added up in them, since a grid can't resolve the cusps at the nuclei.

The cell has 37 atoms, and these vectors in Å, which fix the axes x, y and z and all fractional coordinates: a₁ = (8.3968, -0.4014, 0.1760); a₂ = (-1.6003, 8.4464, 0.1854); a₃ = (-0.6881, -0.1543, 8.2845). The density is that of r²SCAN+rVV10 in VASP at 600 eV, on a 2×2×2 mesh of k-points, and is tabulated on a grid of 128×128×120 points. A Hubbard U − J of 5.3 eV on the f shell of Np is added, as calculated in VASP for this composition, chosen within the range tried to match HSE06's gap, and the structure is kept as it was relaxed, without a U and with the relaxation's own spins. The spins are parallel, as in the relaxation, which need not be the lowest order.

```
       N       E                     dE             d eps       ncg     rms          rms(c)
DAV:   1     0.737602429576E+04    0.73760E+04   -0.13727E+05  9476   0.349E+03
DAV:   2     0.192698220269E+04   -0.54490E+04   -0.49161E+04  7672   0.135E+03
DAV:   3    -0.141396984280E+03   -0.20684E+04   -0.17825E+04  9992   0.507E+02
DAV:   4    -0.693309229493E+03   -0.55191E+03   -0.50981E+03 10576   0.272E+02
DAV:   5    -0.745928129743E+03   -0.52619E+02   -0.51964E+02 11616   0.105E+02
DAV:   6    -0.749524583934E+03   -0.35965E+01   -0.35699E+01 13200   0.261E+01    0.402E+01
DAV:   7    -0.648357859760E+03    0.10117E+03   -0.24142E+01  9528   0.322E+01    0.300E+01
DAV:   8    -0.656873769954E+03   -0.85159E+01   -0.52537E+01 12760   0.388E+01    0.177E+01
DAV:   9    -0.659624205220E+03   -0.27504E+01   -0.12351E+01 11152   0.167E+01    0.155E+01
DAV:  10    -0.660980989853E+03   -0.13568E+01   -0.27062E+00 11160   0.878E+00    0.103E+01
DAV:  11    -0.662152881100E+03   -0.11719E+01   -0.10444E+00 12688   0.726E+00    0.554E+00
DAV:  12    -0.662858842663E+03   -0.70596E+00   -0.56743E-01 11536   0.592E+00    0.175E+00
DAV:  13    -0.663049125031E+03   -0.19028E+00   -0.39661E-01 10016   0.339E+00    0.126E+00
DAV:  14    -0.663139309854E+03   -0.90185E-01   -0.13062E-01 11232   0.136E+00    0.109E+00
DAV:  15    -0.663274605912E+03   -0.13530E+00   -0.34025E-02 12960   0.133E+00    0.868E-01
DAV:  16    -0.663465374215E+03   -0.19077E+00   -0.50792E-02 13272   0.215E+00    0.710E-01
DAV:  17    -0.663567221128E+03   -0.10185E+00   -0.62971E-02 11952   0.131E+00    0.722E-01
DAV:  18    -0.663588013173E+03   -0.20792E-01   -0.25859E-02  9368   0.560E-01    0.733E-01
DAV:  19    -0.663585038834E+03    0.29743E-02   -0.31580E-03 11168   0.209E-01    0.735E-01
DAV:  20    -0.663578165241E+03    0.68736E-02   -0.89357E-04  9520   0.996E-02    0.749E-01
DAV:  21    -0.663671454804E+03   -0.93290E-01   -0.75663E-03 12368   0.101E+00    0.686E-01
DAV:  22    -0.663839049193E+03   -0.16759E+00   -0.32671E-02 12776   0.190E+00    0.663E-01
DAV:  23    -0.663992355320E+03   -0.15331E+00   -0.49610E-02 13016   0.186E+00    0.630E-01
DAV:  24    -0.664246466111E+03   -0.25411E+00   -0.13397E-01 12976   0.391E+00    0.522E-01
DAV:  25    -0.664254604490E+03   -0.81384E-02   -0.99563E-02  9808   0.142E+00    0.494E-01
DAV:  26    -0.664335297297E+03   -0.80693E-01   -0.36127E-02 12928   0.165E+00    0.446E-01
DAV:  27    -0.664405113637E+03   -0.69816E-01   -0.33736E-02 13040   0.167E+00    0.345E-01
DAV:  28    -0.664448471259E+03   -0.43358E-01   -0.37348E-02 13000   0.135E+00    0.299E-01
DAV:  29    -0.664465089198E+03   -0.16618E-01   -0.20099E-02 11000   0.704E-01    0.231E-01
DAV:  30    -0.664487768858E+03   -0.22680E-01   -0.93288E-03 12456   0.909E-01    0.226E-01
DAV:  31    -0.664498173106E+03   -0.10404E-01   -0.10113E-02 11696   0.571E-01    0.199E-01
DAV:  32    -0.664506061511E+03   -0.78884E-02   -0.65235E-03 11680   0.391E-01    0.192E-01
DAV:  33    -0.664506841146E+03   -0.77963E-03   -0.56972E-03  8288   0.236E-01    0.200E-01
DAV:  34    -0.664508665168E+03   -0.18240E-02   -0.21317E-04  8776   0.128E-01    0.204E-01
DAV:  35    -0.664505096575E+03    0.35686E-02   -0.43174E-04  9184   0.212E-01    0.228E-01
DAV:  36    -0.664506642769E+03   -0.15462E-02   -0.13355E-04  9128   0.129E-01    0.253E-01
DAV:  37    -0.664505336446E+03    0.13063E-02   -0.49738E-04 10960   0.163E-01    0.373E-01
DAV:  38    -0.664495818514E+03    0.95179E-02   -0.31782E-03 11568   0.422E-01    0.745E-01
DAV:  39    -0.664482589688E+03    0.13229E-01   -0.51279E-03 11104   0.508E-01    0.109E+00
DAV:  40    -0.664484748967E+03   -0.21593E-02   -0.23176E-03  9080   0.199E-01    0.104E+00
DAV:  41    -0.664486685016E+03   -0.19360E-02   -0.20021E-04  9352   0.870E-02    0.101E+00
DAV:  42    -0.664487726910E+03   -0.10419E-02   -0.23421E-04  6920   0.475E-02    0.101E+00
DAV:  43    -0.664485012953E+03    0.27140E-02   -0.13310E-04  8384   0.124E-01    0.105E+00
DAV:  44    -0.664504812767E+03   -0.19800E-01   -0.53776E-03 11608   0.809E-01    0.863E-01
DAV:  45    -0.664517403442E+03   -0.12591E-01   -0.54950E-03 12392   0.585E-01    0.840E-01
DAV:  46    -0.664534468196E+03   -0.17065E-01   -0.76799E-03 12408   0.856E-01    0.829E-01
DAV:  47    -0.664540003036E+03   -0.55348E-02   -0.67411E-03 11808   0.345E-01    0.862E-01
DAV:  48    -0.664543644426E+03   -0.36414E-02   -0.73513E-04  9248   0.215E-01    0.848E-01
DAV:  49    -0.664549284259E+03   -0.56398E-02   -0.13240E-03 10608   0.306E-01    0.821E-01
DAV:  50    -0.664556557115E+03   -0.72729E-02   -0.22543E-03 11560   0.429E-01    0.783E-01
DAV:  51    -0.664560544063E+03   -0.39869E-02   -0.36454E-03  9240   0.266E-01    0.743E-01
DAV:  52    -0.664560153320E+03    0.39074E-03   -0.18278E-03  6648   0.157E-01    0.767E-01
DAV:  53    -0.664560321429E+03   -0.16811E-03   -0.99097E-05  6264   0.487E-02    0.764E-01
DAV:  54    -0.664560509166E+03   -0.18774E-03   -0.31748E-05  6096   0.210E-02    0.765E-01
DAV:  55    -0.664561910129E+03   -0.14010E-02   -0.67678E-05  7096   0.932E-02    0.749E-01
DAV:  56    -0.664566101823E+03   -0.41917E-02   -0.69608E-04  9632   0.290E-01    0.710E-01
DAV:  57    -0.664572986844E+03   -0.68850E-02   -0.25381E-03 11776   0.461E-01    0.638E-01
DAV:  58    -0.664572997435E+03   -0.10591E-04   -0.14417E-03  7160   0.108E-01    0.656E-01
DAV:  59    -0.664572367790E+03    0.62964E-03   -0.59994E-05  7520   0.763E-02    0.679E-01
DAV:  60    -0.664566868795E+03    0.54990E-02   -0.12101E-03 10112   0.371E-01    0.737E-01
DAV:  61    -0.664567014939E+03   -0.14614E-03   -0.53491E-04  7368   0.753E-02    0.739E-01
DAV:  62    -0.664570714671E+03   -0.36997E-02   -0.58036E-04  9768   0.239E-01    0.662E-01
DAV:  63    -0.664570322221E+03    0.39245E-03   -0.22955E-04  7936   0.871E-02    0.661E-01
DAV:  64    -0.664572427992E+03   -0.21058E-02   -0.22581E-04  9048   0.168E-01    0.679E-01
DAV:  65    -0.664575283512E+03   -0.28555E-02   -0.80908E-04 11680   0.326E-01    0.810E-01
DAV:  66    -0.664582046696E+03   -0.67632E-02   -0.25107E-03 11688   0.493E-01    0.782E-01
DAV:  67    -0.664585386679E+03   -0.33400E-02   -0.23696E-03 10696   0.259E-01    0.793E-01
DAV:  68    -0.664584824216E+03    0.56246E-03   -0.63391E-04  7192   0.111E-01    0.829E-01
DAV:  69    -0.664584605935E+03    0.21828E-03   -0.11806E-04  8424   0.840E-02    0.857E-01
DAV:  70    -0.664588293999E+03   -0.36881E-02   -0.59952E-04  9072   0.287E-01    0.830E-01
DAV:  71    -0.664591557989E+03   -0.32640E-02   -0.94432E-04 10592   0.253E-01    0.804E-01
DAV:  72    -0.664593314505E+03   -0.17565E-02   -0.69208E-04  9128   0.148E-01    0.797E-01
DAV:  73    -0.664593191832E+03    0.12267E-03   -0.31610E-04  6216   0.649E-02    0.803E-01
DAV:  74    -0.664593278871E+03   -0.87039E-04   -0.19682E-05  5520   0.229E-02    0.801E-01
DAV:  75    -0.664593486766E+03   -0.20789E-03   -0.24857E-06  4112   0.187E-02    0.795E-01
DAV:  76    -0.664594276090E+03   -0.78932E-03   -0.34657E-05  6400   0.638E-02    0.776E-01
DAV:  77    -0.664601863890E+03   -0.75878E-02   -0.34949E-03 11568   0.618E-01    0.644E-01
DAV:  78    -0.664600089773E+03    0.17741E-02   -0.11175E-03  9224   0.238E-01    0.683E-01
DAV:  79    -0.664599536458E+03    0.55331E-03   -0.11375E-04  8704   0.938E-02    0.707E-01
DAV:  80    -0.664599285744E+03    0.25071E-03   -0.20397E-04  9344   0.142E-01    0.743E-01
DAV:  81    -0.664600199357E+03   -0.91361E-03   -0.20816E-04  8536   0.980E-02    0.738E-01
DAV:  82    -0.664599539036E+03    0.66032E-03   -0.84073E-05  7368   0.108E-01    0.715E-01
DAV:  83    -0.664599165707E+03    0.37333E-03   -0.29521E-05  5824   0.412E-02    0.715E-01
DAV:  84    -0.664599388144E+03   -0.22244E-03   -0.14125E-05  4640   0.331E-02    0.714E-01
DAV:  85    -0.664600107819E+03   -0.71967E-03   -0.22407E-05  5384   0.580E-02    0.704E-01
DAV:  86    -0.664599228923E+03    0.87890E-03   -0.19924E-05  4904   0.785E-02    0.710E-01
DAV:  87    -0.664599619338E+03   -0.39041E-03   -0.40576E-06  3920   0.443E-02    0.697E-01
DAV:  88    -0.664598574910E+03    0.10444E-02   -0.30146E-05  5968   0.854E-02    0.711E-01
DAV:  89    -0.664597390905E+03    0.11840E-02   -0.14456E-04  8680   0.122E-01    0.713E-01
DAV:  90    -0.664596758279E+03    0.63263E-03   -0.15612E-04  7672   0.648E-02    0.714E-01
DAV:  91    -0.664596142568E+03    0.61571E-03   -0.33092E-05  6152   0.566E-02    0.720E-01
DAV:  92    -0.664597240715E+03   -0.10981E-02   -0.93980E-05  8016   0.117E-01    0.694E-01
DAV:  93    -0.664597449452E+03   -0.20874E-03   -0.52859E-05  5776   0.325E-02    0.692E-01
DAV:  94    -0.664596806279E+03    0.64317E-03   -0.11837E-05  4600   0.602E-02    0.697E-01
DAV:  95    -0.664598047403E+03   -0.12411E-02   -0.43172E-05  5840   0.104E-01    0.686E-01
DAV:  96    -0.664598187274E+03   -0.13987E-03   -0.26236E-05  5472   0.221E-02    0.687E-01
DAV:  97    -0.664598128317E+03    0.58957E-04   -0.61948E-06  4168   0.200E-02    0.683E-01
DAV:  98    -0.664598117334E+03    0.10983E-04   -0.18801E-06  3832   0.621E-03
   1 F= -.66459812E+03 E0= -.66459812E+03  d E =-.204470E-19  mag=    15.0000
```

This is critic2's table, with the atoms in order of atomic number. Volumes are in bohr³, each of 0.14818 Å³. The last column has the valence electrons in each basin, and the columns cp, ncp and mult, which label the sites, aren't used. Nor are Pop and Lap, the sums of the whole density and its Laplacian, which the cusps spoil.

```
* Integrated atomic properties
# Integrable properties 1 to 4
# Id   cp   ncp   Name  Z   mult     Volume            Pop             Lap          electrons
  1    1    1      F    9   --   1.02771550E+02  9.88113264E+00 -4.65839414E-01  7.75878603E+00
  2    2    2      F    9   --   1.04010988E+02  9.68693306E+00  6.39984645E-02  7.73366778E+00
  3    3    3      F    9   --   1.09610136E+02  9.74770392E+00  5.47557456E+00  7.75259745E+00
  4    4    4      F    9   --   9.62958823E+01  9.81310175E+00  9.10474535E-02  7.76482758E+00
  5    5    5      F    9   --   9.79833672E+01  9.74422650E+00 -1.01108107E+00  7.74966675E+00
  6    6    6      F    9   --   9.15008544E+01  9.70070319E+00  2.08256733E-02  7.76047410E+00
  7    7    7      F    9   --   1.21555030E+02  9.66039804E+00  2.56436687E-01  7.73113129E+00
  8    8    8      F    9   --   1.14402439E+02  9.81512349E+00 -1.56836063E-01  7.74785924E+00
  9    9    9      F    9   --   9.53028409E+01  9.73724297E+00  2.10414296E+00  7.74501176E+00
  10   10   10     F    9   --   9.91379687E+01  9.70975538E+00  2.83138552E-01  7.75441851E+00
  11   11   11     F    9   --   1.06456823E+02  9.70741594E+00  1.38925279E-01  7.75658461E+00
  12   12   12     F    9   --   1.07579620E+02  9.73157394E+00 -6.35209782E-03  7.76048999E+00
  13   13   13     F    9   --   1.00600285E+02  9.84251894E+00 -4.31821641E+00  7.74776426E+00
  14   14   14     F    9   --   1.00016908E+02  9.75430054E+00 -6.10546539E-01  7.77340217E+00
  15   15   15     F    9   --   9.98468995E+01  9.79579137E+00  1.63418729E-01  7.75685167E+00
  16   16   16     F    9   --   9.47705556E+01  9.79608754E+00 -2.23909319E+00  7.74818246E+00
  17   17   17     F    9   --   8.98859097E+01  9.70714074E+00  1.92458357E-01  7.74340165E+00
  18   18   18     F    9   --   1.13091253E+02  9.67627520E+00  3.86775035E+00  7.75417520E+00
  19   19   19     F    9   --   8.92317310E+01  9.74742779E+00  1.78499255E+00  7.74500700E+00
  20   20   20     F    9   --   1.16221493E+02  9.67463712E+00  1.60794024E-01  7.70873887E+00
  21   21   21     F    9   --   9.27710298E+01  9.67521692E+00  3.11535995E+00  7.74282181E+00
  22   22   22     F    9   --   9.05294781E+01  9.68812680E+00 -3.02291516E-01  7.75637786E+00
  23   23   23     F    9   --   1.13379140E+02  9.75732997E+00  9.74560028E-01  7.76633173E+00
  24   24   24     F    9   --   1.27674716E+02  9.68748481E+00  2.76228833E+00  7.71214576E+00
  25   25   25     F    9   --   1.00190888E+02  9.71352932E+00  3.08901524E-02  7.75713217E+00
  26   26   26     F    9   --   9.09393679E+01  9.71910514E+00  3.27088978E-01  7.75210270E+00
  27   27   27     F    9   --   8.15979570E+01  9.76193190E+00 -1.02242234E-01  7.75430557E+00
  28   28   28     F    9   --   9.85609238E+01  9.70112611E+00  2.48335693E-01  7.75538127E+00
  29   29   29     Ge   32  --   1.57469710E+02  2.96359548E+01  2.86778294E-01  1.24723470E+01
  30   30   30     Ge   32  --   1.50898266E+02  2.92300874E+01 -1.35220387E-01  1.24530631E+01
  31   31   31     Ge   32  --   1.41885332E+02  2.92610093E+01 -1.64377620E-01  1.24605446E+01
  32   32   32     Ge   32  --   1.20164656E+02  2.94107267E+01  5.20311600E-02  1.24278010E+01
  33   33   33     Np   93  --   1.01400690E+02  8.73997848E+01 -3.90645479E+00  1.20187224E+01
  34   34   34     Np   93  --   9.99411591E+01  8.54239292E+01 -2.23390835E-01  1.20334034E+01
  35   35   35     Np   93  --   1.01588825E+02  8.91769102E+01 -1.72094810E+00  1.20092554E+01
  36   36   36     Np   93  --   1.09527696E+02  9.36678679E+01 -3.67938714E+00  1.20679685E+01
  37   37   37     Np   93  --   1.09529499E+02  8.86151616E+01 -3.35855883E+00  1.20672596E+01
------------------------------------------------------------------------------------------------
  Sum                            3.93832187E+03  8.34454773E+02 -5.78546100E-11  3.27000002E+02
```

critic2 took 8.2 s, reading the grids included, with 16 threads (AMD EPYC).

The basins hold 327.000 of the cell's 327 valence electrons, and fill 583.60 of its 583.60 Å³. An atom's charge is the valence count that the calculation gives it, less the electrons N in its basin. Its radius is that of a sphere of the basin's volume.

The moments are sums of VASP's spin density in soft-edged spheres round the atoms, as large as can be without overlapping (radii Np 0.93 Å). They miss the spin between the spheres, so they can lie below VASP's projected moments.

| Site | Atoms | Fractional position | Valence | N | Charge (e) | Volume (Å³) | Radius (Å) | Moment in a sphere (μB) |
| --- | --- | --- | --- | --- | --- | --- | --- | --- |
| Np1 | 1 | 0.702 0.976 0.080 | 15 | 12.019 | +2.981 | 15.03 | 1.53 | +2.46 |
| Np2 | 1 | 0.086 0.043 0.726 | 15 | 12.033 | +2.967 | 14.81 | 1.52 | +2.46 |
| Np3 | 1 | 0.193 0.935 0.234 | 15 | 12.009 | +2.991 | 15.05 | 1.53 | +2.46 |
| Np4 | 1 | 0.211 0.502 0.977 | 15 | 12.068 | +2.932 | 16.23 | 1.57 | +2.46 |
| Np5 | 1 | 0.667 0.483 0.000 | 15 | 12.067 | +2.933 | 16.23 | 1.57 | +2.45 |
| Ge1 | 1 | 0.720 0.192 0.525 | 14 | 12.472 | +1.528 | 23.33 | 1.77 | 0.00 |
| Ge2 | 1 | 0.803 0.668 0.431 | 14 | 12.453 | +1.547 | 22.36 | 1.75 | 0.00 |
| Ge3 | 1 | 0.286 0.360 0.469 | 14 | 12.460 | +1.540 | 21.03 | 1.71 | 0.00 |
| Ge4 | 1 | 0.444 0.809 0.619 | 14 | 12.428 | +1.572 | 17.81 | 1.62 | 0.00 |
| F1 | 1 | 0.735 0.150 0.308 | 7 | 7.759 | -0.759 | 15.23 | 1.54 | 0.00 |
| F2 | 1 | 0.557 0.921 0.863 | 7 | 7.734 | -0.734 | 15.41 | 1.54 | -0.01 |
| F3 | 1 | 0.667 0.224 0.008 | 7 | 7.753 | -0.753 | 16.24 | 1.57 | -0.01 |
| F4 | 1 | 0.694 0.807 0.316 | 7 | 7.765 | -0.765 | 14.27 | 1.50 | 0.00 |
| F5 | 1 | 0.195 0.046 0.987 | 7 | 7.750 | -0.750 | 14.52 | 1.51 | -0.01 |
| F6 | 1 | 0.518 0.034 0.520 | 7 | 7.761 | -0.761 | 13.56 | 1.48 | 0.00 |
| F7 | 1 | 0.161 0.416 0.212 | 7 | 7.731 | -0.731 | 18.01 | 1.63 | -0.01 |
| F8 | 1 | 0.279 0.586 0.742 | 7 | 7.748 | -0.748 | 16.95 | 1.59 | -0.01 |
| F9 | 1 | 0.174 0.740 0.059 | 7 | 7.745 | -0.745 | 14.12 | 1.50 | -0.01 |
| F10 | 1 | 0.089 0.297 0.822 | 7 | 7.754 | -0.754 | 14.69 | 1.52 | -0.01 |
| F11 | 1 | 0.071 0.262 0.503 | 7 | 7.757 | -0.757 | 15.78 | 1.56 | 0.00 |
| F12 | 1 | 0.293 0.776 0.417 | 7 | 7.761 | -0.761 | 15.94 | 1.56 | -0.01 |
| F13 | 1 | 0.398 0.351 0.989 | 7 | 7.748 | -0.748 | 14.91 | 1.53 | -0.01 |
| F14 | 1 | 0.467 0.641 0.054 | 7 | 7.773 | -0.773 | 14.82 | 1.52 | -0.01 |
| F15 | 1 | 0.323 0.218 0.649 | 7 | 7.757 | -0.757 | 14.80 | 1.52 | -0.01 |
| F16 | 1 | 0.452 0.962 0.177 | 7 | 7.748 | -0.748 | 14.04 | 1.50 | -0.01 |
| F17 | 1 | 0.878 0.054 0.897 | 7 | 7.743 | -0.743 | 13.32 | 1.47 | -0.01 |
| F18 | 1 | 0.927 0.488 0.980 | 7 | 7.754 | -0.754 | 16.76 | 1.59 | -0.01 |
| F19 | 1 | 0.773 0.746 0.018 | 7 | 7.745 | -0.745 | 13.22 | 1.47 | -0.01 |
| F20 | 1 | 0.960 0.807 0.753 | 7 | 7.709 | -0.709 | 17.22 | 1.60 | -0.02 |
| F21 | 1 | 0.958 0.013 0.196 | 7 | 7.743 | -0.743 | 13.75 | 1.49 | -0.01 |
| F22 | 1 | 0.822 0.028 0.587 | 7 | 7.756 | -0.756 | 13.42 | 1.47 | 0.00 |
| F23 | 1 | 0.693 0.499 0.273 | 7 | 7.766 | -0.766 | 16.80 | 1.59 | -0.01 |
| F24 | 1 | 0.631 0.491 0.753 | 7 | 7.712 | -0.712 | 18.92 | 1.65 | -0.02 |
| F25 | 1 | 0.301 0.185 0.327 | 7 | 7.757 | -0.757 | 14.85 | 1.52 | -0.01 |
| F26 | 1 | 0.286 0.896 0.710 | 7 | 7.752 | -0.752 | 13.48 | 1.48 | 0.00 |
| F27 | 1 | 0.086 0.957 0.474 | 7 | 7.754 | -0.754 | 12.09 | 1.42 | -0.01 |
| F28 | 1 | 0.972 0.709 0.289 | 7 | 7.755 | -0.755 | 14.61 | 1.52 | 0.00 |

For an error bar the charges were found again in r²SCAN+U with lighter settings: 500 eV, a 1×1×1 mesh, a grid of 100×108×100 points and no rVV10.

```
* Integrated atomic properties
# Integrable properties 1 to 4
# Id   cp   ncp   Name  Z   mult     Volume            Pop             Lap          electrons
  1    1    1      F    9   --   1.02807360E+02  9.68612100E+00  4.30001184E-01  7.76017771E+00
  2    2    2      F    9   --   1.03984555E+02  9.62419660E+00 -4.75307624E-01  7.73301387E+00
  3    3    3      F    9   --   1.10325824E+02  9.72685648E+00 -7.40345470E+00  7.75560645E+00
  4    4    4      F    9   --   9.66825677E+01  9.67085720E+00  7.90489417E-02  7.76604965E+00
  5    5    5      F    9   --   9.81693223E+01  9.68129427E+00  1.88223988E+00  7.75333444E+00
  6    6    6      F    9   --   9.11870820E+01  9.85337209E+00 -2.08336896E-01  7.76216352E+00
  7    7    7      F    9   --   1.21658689E+02  9.91802355E+00 -1.57390145E-01  7.73129969E+00
  8    8    8      F    9   --   1.14468826E+02  9.81277035E+00  3.66008456E-01  7.74903527E+00
  9    9    9      F    9   --   9.55054649E+01  9.72394061E+00 -4.57528326E+00  7.74772453E+00
  10   10   10     F    9   --   9.91504179E+01  1.00477817E+01 -1.31098958E+00  7.75649510E+00
  11   11   11     F    9   --   1.05740704E+02  9.75007088E+00  3.29285475E-02  7.75525538E+00
  12   12   12     F    9   --   1.07413639E+02  9.75369544E+00 -5.22112923E-01  7.76223901E+00
  13   13   13     F    9   --   1.00579191E+02  1.00716588E+01 -2.16595252E+00  7.74710011E+00
  14   14   14     F    9   --   9.95531417E+01  9.68124082E+00  1.27234420E-01  7.77175141E+00
  15   15   15     F    9   --   9.97899977E+01  9.71526815E+00 -1.55988206E-01  7.75710573E+00
  16   16   16     F    9   --   9.41366282E+01  9.75122661E+00 -2.28970522E-01  7.74715870E+00
  17   17   17     F    9   --   8.95966483E+01  9.85794492E+00 -1.35352251E-01  7.74320008E+00
  18   18   18     F    9   --   1.13055275E+02  9.82944339E+00 -1.64042886E+00  7.75235950E+00
  19   19   19     F    9   --   8.93495567E+01  9.66107721E+00 -1.63217105E+00  7.74818526E+00
  20   20   20     F    9   --   1.16041915E+02  9.81230688E+00 -1.39209491E-01  7.70872814E+00
  21   21   21     F    9   --   9.24031504E+01  9.63241390E+00 -9.51109485E-01  7.74273525E+00
  22   22   22     F    9   --   9.03345117E+01  9.81175276E+00 -5.97477340E-02  7.75703729E+00
  23   23   23     F    9   --   1.13651508E+02  9.79125833E+00 -8.18302255E-01  7.76973023E+00
  24   24   24     F    9   --   1.27987613E+02  9.78992581E+00 -8.42954833E-01  7.71438290E+00
  25   25   25     F    9   --   1.00454136E+02  9.82864034E+00  3.31322026E-01  7.75900399E+00
  26   26   26     F    9   --   9.06406413E+01  9.72218639E+00 -5.33779944E-01  7.75162469E+00
  27   27   27     F    9   --   8.16891920E+01  9.60089830E+00  2.84044763E-01  7.75811269E+00
  28   28   28     F    9   --   9.83923172E+01  9.74451009E+00 -2.76018808E-01  7.75459952E+00
  29   29   29     Ge   32  --   1.57545979E+02  2.90327173E+01  1.26962397E-01  1.24732633E+01
  30   30   30     Ge   32  --   1.50683265E+02  3.16537034E+01  2.88165450E-01  1.24503880E+01
  31   31   31     Ge   32  --   1.42675587E+02  2.98434457E+01  1.47149853E-01  1.24607142E+01
  32   32   32     Ge   32  --   1.20068887E+02  2.89686466E+01 -1.31514016E-02  1.24243946E+01
  33   33   33     Np   93  --   1.01518758E+02  8.75618923E+01  1.34993191E+00  1.20134501E+01
  34   34   34     Np   93  --   1.00044578E+02  8.27395894E+01  2.86356905E-01  1.20288865E+01
  35   35   35     Np   93  --   1.01582709E+02  8.33204906E+01  3.72515849E+00  1.20026601E+01
  36   36   36     Np   93  --   1.09724010E+02  8.96095449E+01  1.02417640E+01  1.20675912E+01
  37   37   37     Np   93  --   1.09475076E+02  8.58978394E+01  4.65851066E+00  1.20632175E+01
  38    --   --    ??   --  --   4.49855426E-02  1.23662155E-04 -4.29721144E-02  1.23560358E-04
  39    --   --    ??   --  --   2.08156976E-01  9.62773692E-05 -6.78432761E-02  9.59964480E-05
------------------------------------------------------------------------------------------------
  Sum                            3.93832187E+03  8.22178822E+02 -2.56378946E-11  3.26999995E+02
```

critic2 took 2.9 s, reading the grids included, with 16 threads (AMD EPYC).

The error bar is the size of the change in each element's mean. It covers the settings, but neither the functional nor the choice of how to divide space.

| Element | First run (e) | Lighter settings (e) | ± |
| --- | --- | --- | --- |
| Np | +2.961 | +2.965 | 0.004 |
| Ge | +1.547 | +1.548 | 0.001 |
| F | -0.750 | -0.751 | 0.001 |

Hirshfeld's rule divides space otherwise. It shares the density at each point among the atoms in proportion to their free, neutral densities, and usually gives smaller charges. Here it was applied to the smooth valence density of the first run.

```
* Integrated atomic properties
# Integrable properties 1 to 4
# Id   cp   ncp   Name  Z   mult     Volume            Pop             Lap          electrons
  1    1    1      F    9   --   6.56558432E+01  9.32350830E+00 -2.27436209E+00  7.20809129E+00
  2    2    2      F    9   --   6.69236129E+01  9.19492561E+00 -2.15457175E+00  7.23927071E+00
  3    3    3      F    9   --   6.59957094E+01  9.22609660E+00 -2.30722466E+00  7.22736082E+00
  4    4    4      F    9   --   6.33584484E+01  9.24501000E+00 -2.30296218E+00  7.20316102E+00
  5    5    5      F    9   --   6.28313315E+01  9.22296080E+00 -2.30799261E+00  7.22516821E+00
  6    6    6      F    9   --   6.13869172E+01  9.11712278E+00 -2.33494414E+00  7.18625168E+00
  7    7    7      F    9   --   7.44451152E+01  9.17808792E+00 -2.08089222E+00  7.24609938E+00
  8    8    8      F    9   --   6.94626294E+01  9.30952729E+00 -2.19096182E+00  7.24024426E+00
  9    9    9      F    9   --   6.14267649E+01  9.21137092E+00 -2.34864485E+00  7.21529226E+00
  10   10   10     F    9   --   6.34022205E+01  9.20097333E+00 -2.25218105E+00  7.24214652E+00
  11   11   11     F    9   --   6.85164294E+01  9.15627687E+00 -2.16798759E+00  7.21373847E+00
  12   12   12     F    9   --   6.84865800E+01  9.19815948E+00 -2.23485367E+00  7.22923250E+00
  13   13   13     F    9   --   6.48766684E+01  9.32362642E+00 -2.27530443E+00  7.22533975E+00
  14   14   14     F    9   --   6.32714462E+01  9.22135053E+00 -2.30036970E+00  7.23821276E+00
  15   15   15     F    9   --   6.64151074E+01  9.25471087E+00 -2.23012467E+00  7.21927920E+00
  16   16   16     F    9   --   6.20558717E+01  9.27843435E+00 -2.31768505E+00  7.22673455E+00
  17   17   17     F    9   --   6.00428523E+01  9.20056621E+00 -2.26156508E+00  7.23303218E+00
  18   18   18     F    9   --   6.70194347E+01  9.15600422E+00 -2.28960576E+00  7.23053198E+00
  19   19   19     F    9   --   5.98915416E+01  9.22730039E+00 -2.31566679E+00  7.22122041E+00
  20   20   20     F    9   --   7.58994998E+01  9.23594496E+00 -1.88735432E+00  7.26601061E+00
  21   21   21     F    9   --   6.12506602E+01  9.16345028E+00 -2.28312457E+00  7.22753116E+00
  22   22   22     F    9   --   6.15400571E+01  9.12411324E+00 -2.27217458E+00  7.19931461E+00
  23   23   23     F    9   --   6.89953496E+01  9.20449511E+00 -2.30589373E+00  7.21597530E+00
  24   24   24     F    9   --   8.06935578E+01  9.23986400E+00 -1.89953975E+00  7.26001736E+00
  25   25   25     F    9   --   6.41898828E+01  9.15789452E+00 -2.32139004E+00  7.20460841E+00
  26   26   26     F    9   --   6.10658270E+01  9.15961877E+00 -2.29013011E+00  7.19869651E+00
  27   27   27     F    9   --   5.67745635E+01  9.24762657E+00 -2.30733415E+00  7.23662264E+00
  28   28   28     F    9   --   6.38154058E+01  9.13690246E+00 -2.28798681E+00  7.19779240E+00
  29   29   29     Ge   32  --   2.16746018E+02  3.06962016E+01  4.12437133E+00  1.35091150E+01
  30   30   30     Ge   32  --   2.19901831E+02  3.02694159E+01  3.98299884E+00  1.34710848E+01
  31   31   31     Ge   32  --   2.08272128E+02  3.03425589E+01  4.24182999E+00  1.35203103E+01
  32   32   32     Ge   32  --   1.84439160E+02  3.05149737E+01  4.53347898E+00  1.35138657E+01
  33   33   33     Np   93  --   2.44645752E+02  8.95147533E+01  9.43108740E+00  1.41491962E+01
  34   34   34     Np   93  --   2.33780468E+02  8.75647791E+01  9.48698675E+00  1.41911370E+01
  35   35   35     Np   93  --   2.39270628E+02  9.12867097E+01  9.40259350E+00  1.41347922E+01
  36   36   36     Np   93  --   2.78330981E+02  9.57048480E+01  8.82929948E+00  1.41208351E+01
  37   37   37     Np   93  --   2.83245573E+02  9.06446099E+01  8.77018189E+00  1.41126888E+01
------------------------------------------------------------------------------------------------
  Sum                            3.93832187E+03  8.34454773E+02 -3.47331053E-11  3.27000002E+02
```

critic2 took 13.9 s, reading the grids included, with 16 threads (AMD EPYC).

| Element | Valence | Mean N | Hirshfeld charge (e) | Bader charge (e) |
| --- | --- | --- | --- | --- |
| Np | 15 | 14.142 | +0.858 | +2.961 |
| Ge | 14 | 13.504 | +0.496 | +1.547 |
| F | 7 | 7.224 | -0.224 | -0.750 |

The nominal charges are oxidation states that were assumed with the composition, and not calculated, so they need not be this structure's. Against them the mean Bader charges are Np +2.96 for +4 (74%), Ge +1.55 for +2 (77%) and F -0.75 for -1 (75%).

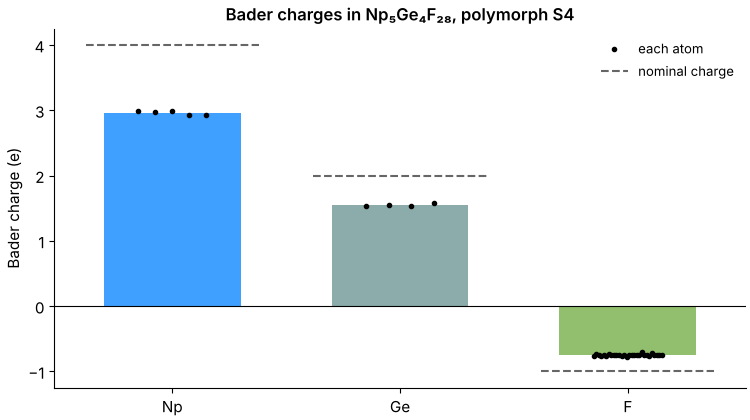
The Bader charge of each atom (dots) and each element's mean (bars), with the assumed nominal charges (dashed).

Neighbours are pairs with no third atom in the sphere that they span, and within 1.2 times either atom's nearest distance, with each distance scaled by the two covalent radii. A contact with under a fifth of the density of the densest one between the same elements is left out, as is one whose line dips twice. Along each pair's straight line the density of all electrons was interpolated, and its least value found. That lies close to the bond critical point of an unbent bond. It is low where closed shells touch, and higher where electrons are shared. Its place divides the distance into two radii.

| Pair | Distance (Å) | In the cell | Least density (e/Å³) | First radius (Å) | Second radius (Å) |
| --- | --- | --- | --- | --- | --- |
| Ge3–F11 | 1.840 | 1 | 0.792 | 0.88 | 0.96 |
| Ge1–F1 | 1.862 | 1 | 0.733 | 0.89 | 0.97 |
| Ge1–F22 | 1.863 | 1 | 0.739 | 0.89 | 0.97 |
| Ge2–F28 | 1.871 | 1 | 0.728 | 0.90 | 0.97 |
| Ge4–F26 | 1.873 | 1 | 0.716 | 0.90 | 0.97 |
| Ge2–F4 | 1.879 | 1 | 0.711 | 0.90 | 0.98 |
| Ge1–F6 | 1.911 | 1 | 0.652 | 0.92 | 0.99 |
| Ge3–F25 | 1.966 | 1 | 0.571 | 0.94 | 1.02 |
| Ge3–F15 | 1.967 | 1 | 0.583 | 0.94 | 1.02 |
| Ge2–F23 | 2.003 | 1 | 0.529 | 0.96 | 1.04 |
| Ge4–F12 | 2.025 | 1 | 0.511 | 0.97 | 1.05 |
| Ge4–F6 | 2.058 | 1 | 0.468 | 1.01 | 1.05 |
| Np5–F24 | 2.053 | 1 | 0.903 | 1.13 | 0.92 |
| Np2–F20 | 2.071 | 1 | 0.873 | 1.14 | 0.93 |
| Np4–F7 | 2.109 | 1 | 0.770 | 1.16 | 0.95 |
| Np1–F2 | 2.116 | 1 | 0.741 | 1.16 | 0.95 |
| Np4–F8 | 2.138 | 1 | 0.720 | 1.18 | 0.96 |
| Np1–F17 | 2.176 | 1 | 0.635 | 1.20 | 0.98 |
| Np5–F18 | 2.197 | 1 | 0.617 | 1.23 | 0.97 |
| Np3–F9 | 2.213 | 1 | 0.597 | 1.24 | 0.97 |
| Np4–F10 | 2.215 | 1 | 0.589 | 1.22 | 1.00 |
| Np3–F16 | 2.216 | 1 | 0.572 | 1.22 | 1.00 |
| Np5–F3 | 2.228 | 1 | 0.558 | 1.23 | 1.00 |
| Np3–F21 | 2.233 | 1 | 0.565 | 1.23 | 1.00 |
| Np5–F19 | 2.233 | 1 | 0.567 | 1.23 | 1.00 |
| Np2–F27 | 2.235 | 1 | 0.554 | 1.23 | 1.01 |
| Np3–F5 | 2.245 | 1 | 0.533 | 1.23 | 1.01 |
| Np4–F13 | 2.255 | 1 | 0.530 | 1.24 | 1.01 |
| Np4–F9 | 2.260 | 1 | 0.535 | 1.27 | 0.99 |
| Np3–F25 | 2.261 | 1 | 0.523 | 1.27 | 0.99 |
| Np1–F21 | 2.263 | 1 | 0.526 | 1.24 | 1.02 |
| Np1–F19 | 2.268 | 1 | 0.513 | 1.25 | 1.02 |
| Np1–F16 | 2.269 | 1 | 0.510 | 1.25 | 1.02 |
| Np5–F23 | 2.270 | 1 | 0.514 | 1.25 | 1.02 |
| Np4–F14 | 2.272 | 1 | 0.511 | 1.25 | 1.02 |
| Np3–F27 | 2.274 | 1 | 0.502 | 1.25 | 1.02 |
| Np3–F12 | 2.277 | 1 | 0.512 | 1.25 | 1.02 |
| Np5–F13 | 2.279 | 1 | 0.506 | 1.25 | 1.03 |
| Np1–F3 | 2.286 | 1 | 0.486 | 1.26 | 1.03 |
| Np2–F5 | 2.301 | 1 | 0.480 | 1.27 | 1.04 |
| Np2–F15 | 2.316 | 1 | 0.465 | 1.27 | 1.04 |
| Np2–F10 | 2.332 | 1 | 0.434 | 1.28 | 1.05 |
| Np2–F26 | 2.335 | 1 | 0.412 | 1.28 | 1.05 |
| Np2–F17 | 2.338 | 1 | 0.420 | 1.29 | 1.05 |
| Np4–F18 | 2.359 | 1 | 0.415 | 1.30 | 1.06 |
| Np1–F1 | 2.401 | 1 | 0.360 | 1.32 | 1.08 |
| Np1–F4 | 2.418 | 1 | 0.341 | 1.33 | 1.09 |
| Np3–F28 | 2.418 | 1 | 0.344 | 1.33 | 1.09 |
| Np2–F22 | 2.421 | 1 | 0.342 | 1.33 | 1.09 |
| Np5–F14 | 2.454 | 1 | 0.334 | 1.35 | 1.10 |
| Np2–F11 | 2.643 | 1 | 0.201 | 1.43 | 1.22 |

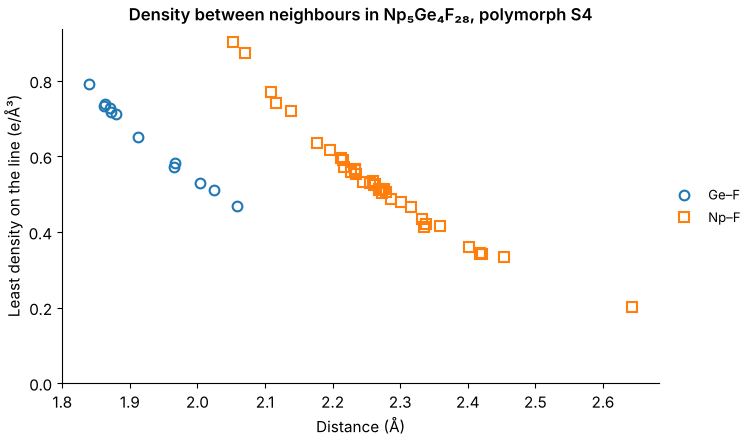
The least electron density on the straight line between each pair of neighbours, against their distance.

This is the density in e/Å³ along the densest contact of each pair of elements, against the share of the way from the first atom to the second.

| Share | Ge–F, 1.84 Å | Np–F, 2.05 Å |
| --- | --- | --- |
| 0.15 | 57.3 | 65.8 |
| 0.20 | 25.5 | 30.3 |
| 0.25 | 10.1 | 12.3 |
| 0.30 | 4.09 | 5.69 |
| 0.35 | 1.89 | 3.25 |
| 0.40 | 1.08 | 2.07 |
| 0.45 | 0.824 | 1.39 |
| 0.50 | 0.805 | 1.02 |
| 0.55 | 0.948 | 0.903 |
| 0.60 | 1.27 | 1.01 |
| 0.65 | 1.84 | 1.39 |
| 0.70 | 2.81 | 2.14 |
| 0.75 | 4.39 | 3.5 |
| 0.80 | 6.79 | 5.79 |
| 0.85 | 9.98 | 9.19 |

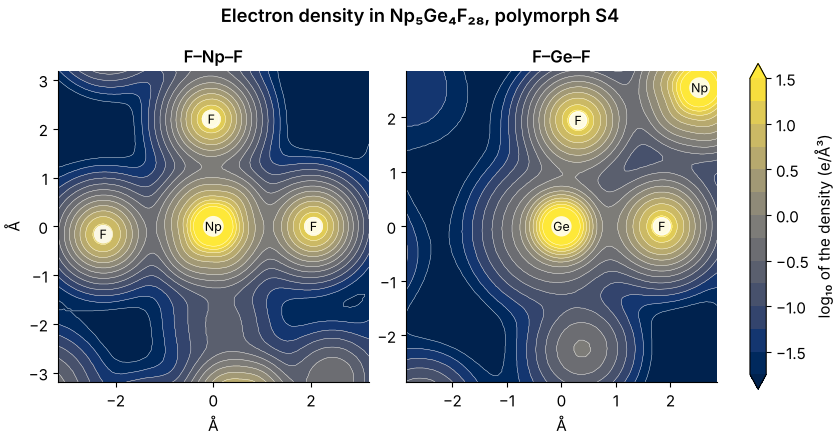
The density of all electrons in planes through F–Np–F and F–Ge–F, with contours a quarter of a decade apart. Atoms within 0.35 Å of a plane are labelled.

The electron localisation function, ELF, is near 1 where electrons pair, 0.5 in a uniform gas, and near 0 between closed shells. It was found from the smooth valence orbitals, as the mean of the two spins', on a grid of 50×54×50 points, so it is only qualitative near a nucleus, and means nothing inside the cores. These are its values along the same lines.

| Share | Ge–F | Np–F |
| --- | --- | --- |
| 0.25 | 0.04 | 0.76 |
| 0.30 | 0.09 | 0.78 |
| 0.35 | 0.15 | 0.74 |
| 0.40 | 0.20 | 0.65 |
| 0.45 | 0.24 | 0.48 |
| 0.50 | 0.33 | 0.31 |
| 0.55 | 0.50 | 0.25 |
| 0.60 | 0.68 | 0.37 |
| 0.65 | 0.78 | 0.59 |
| 0.70 | 0.80 | 0.75 |
| 0.75 | 0.79 | 0.81 |

| Pair | Mean ELF where the density is least |
| --- | --- |
| Ge–F | 0.24 |
| Np–F | 0.15 |

Its maxima above 0.6 that lie over 0.45 Å from every nucleus mark bonding pairs, lone pairs, or the closed outer shell of an anion or a cation. One this close to a heavy atom can lie inside its core. In a void with almost no density the function is unreliable. Those over 0.5 Å beyond the nearest atom's covalent radius aren't listed. This is the highest beside each site.

| Nearest site | ELF | Fractional position | Distance (Å) | Next nearest | Its distance (Å) |
| --- | --- | --- | --- | --- | --- |
| Ge3 | 0.95 | 0.400 0.500 0.440 | 1.38 | F7 | 2.66 |
| Ge1 | 0.95 | 0.800 0.333 0.620 | 1.47 | F24 | 2.50 |
| Ge2 | 0.93 | 0.840 0.574 0.560 | 1.39 | F24 | 2.43 |
| Ge4 | 0.93 | 0.540 0.704 0.600 | 1.36 | F24 | 2.45 |
| Np1 | 0.86 | 0.700 0.981 0.180 | 0.83 | F1 | 1.77 |
| Np5 | 0.86 | 0.680 0.407 0.960 | 0.77 | F3 | 1.60 |
| Np4 | 0.86 | 0.120 0.500 0.940 | 0.80 | F18 | 1.65 |
| F6 | 0.86 | 0.480 0.074 0.540 | 0.56 | Ge1 | 2.05 |
| F4 | 0.86 | 0.660 0.833 0.360 | 0.56 | Ge2 | 2.12 |
| F28 | 0.86 | 0.960 0.667 0.240 | 0.54 | Ge2 | 2.13 |
| F22 | 0.86 | 0.780 0.981 0.620 | 0.55 | Ge1 | 2.12 |
| Np3 | 0.86 | 0.200 0.019 0.200 | 0.76 | F5 | 1.78 |
| F15 | 0.86 | 0.380 0.204 0.660 | 0.53 | Ge3 | 2.28 |
| F11 | 0.86 | 0.040 0.241 0.440 | 0.58 | Ge3 | 2.09 |
| Np2 | 0.86 | 0.160 0.111 0.780 | 0.86 | F5 | 1.83 |
| F1 | 0.85 | 0.780 0.204 0.280 | 0.58 | Ge1 | 2.12 |
| F25 | 0.85 | 0.340 0.222 0.280 | 0.57 | Ge3 | 2.12 |
| F26 | 0.85 | 0.260 0.852 0.760 | 0.58 | Ge4 | 2.10 |
| F23 | 0.85 | 0.640 0.463 0.300 | 0.54 | Ge2 | 2.22 |
| F13 | 0.85 | 0.380 0.296 0.960 | 0.52 | F5 | 2.36 |
| F12 | 0.85 | 0.240 0.722 0.420 | 0.56 | Ge4 | 2.31 |
| F14 | 0.85 | 0.500 0.704 0.060 | 0.55 | F19 | 2.28 |
| F19 | 0.85 | 0.840 0.759 0.020 | 0.55 | Np5 | 2.48 |
| F24 | 0.85 | 0.600 0.463 0.700 | 0.53 | Np5 | 2.52 |
| F20 | 0.85 | 0.900 0.759 0.760 | 0.58 | F19 | 2.44 |
| F21 | 0.85 | 0.940 0.019 0.260 | 0.57 | F27 | 2.23 |
| F5 | 0.85 | 0.260 0.074 0.980 | 0.55 | F13 | 2.40 |
| F7 | 0.85 | 0.100 0.407 0.240 | 0.57 | Np4 | 2.48 |
| F8 | 0.85 | 0.280 0.537 0.700 | 0.55 | Np4 | 2.41 |
| F27 | 0.85 | 0.040 0.981 0.440 | 0.54 | F21 | 2.14 |
| F17 | 0.85 | 0.920 0.093 0.940 | 0.54 | F10 | 2.24 |
| F9 | 0.85 | 0.120 0.741 0.020 | 0.54 | Np4 | 2.39 |
| F2 | 0.85 | 0.500 0.944 0.860 | 0.56 | F26 | 2.09 |
| F10 | 0.85 | 0.040 0.315 0.780 | 0.57 | F11 | 2.40 |
| F3 | 0.84 | 0.620 0.204 0.960 | 0.55 | Np5 | 2.37 |
| F16 | 0.84 | 0.480 0.963 0.240 | 0.56 | Np1 | 2.34 |
| F18 | 0.84 | 0.920 0.426 0.960 | 0.55 | Np5 | 2.34 |

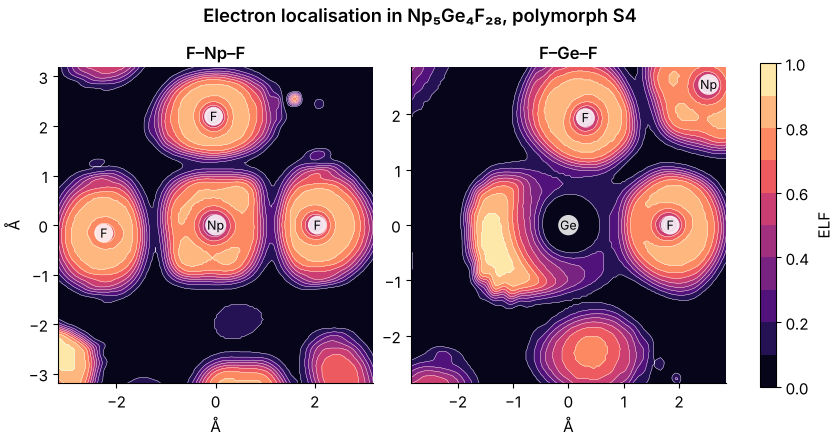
The electron localisation function of the valence electrons in planes through F–Np–F and F–Ge–F. Atoms within 0.35 Å of a plane are labelled, and values inside their cores mean nothing. Any specks or ragged edges where the density is low are numerical noise.

VASP averages an electron's electrostatic energy in the smooth density over a small sphere round each nucleus. Between atoms of one element, a lower energy tends to bind the core electrons more tightly. It isn't a core level, which also feels exchange and correlation, and the true shape of the atom's own shells inside its sphere. So calculated core levels can split by more or less. These are VASP's values in eV, with the atoms in order of atomic number.

```
 average (electrostatic) potential at core
       1-120.0485       2-119.3373       3-120.0651       4-120.1661       5-119.8323
       6-120.1408       7-119.4588       8-119.5815       9-120.1473      10-119.6238
      11-119.7007      12-119.7092      13-119.9018      14-119.6042      15-119.6860
      16-120.0380      17-119.5681      18-119.9249      19-119.9237      20-118.7218
      21-119.8773      22-120.0102      23-120.3994      24-119.3678      25-120.2086
      26-119.9413      27-119.7026      28-120.1260      29 -36.7219      30 -36.9238
      31 -36.6117      32 -36.6305      33-112.0919      34-111.9227      35-112.2901
      36-111.8187      37-112.0772
```

| Site | Energy at the core (eV) | Below the element's mean (eV) | Madelung potential of the Bader charges (V) | Of the nominal charges (V) |
| --- | --- | --- | --- | --- |
| Np1 | -112.092 | +0.05 | -26.53 | -35.48 |
| Np2 | -111.923 | -0.12 | -26.53 | -35.76 |
| Np3 | -112.290 | +0.25 | -26.77 | -35.72 |
| Np4 | -111.819 | -0.22 | -24.73 | -33.33 |
| Np5 | -112.077 | +0.04 | -24.29 | -32.78 |
| Ge1 | -36.722 | 0.00 | -16.22 | -21.45 |
| Ge2 | -36.924 | +0.20 | -15.03 | -19.73 |
| Ge3 | -36.612 | -0.11 | -15.77 | -20.75 |
| Ge4 | -36.630 | -0.09 | -16.50 | -21.62 |
| F1 | -120.049 | +0.23 | +7.14 | +9.45 |
| F2 | -119.337 | -0.48 | +7.71 | +10.29 |
| F3 | -120.065 | +0.25 | +9.20 | +12.54 |
| F4 | -120.166 | +0.35 | +8.34 | +10.85 |
| F5 | -119.832 | +0.02 | +8.36 | +11.30 |
| F6 | -120.141 | +0.33 | +6.66 | +8.41 |
| F7 | -119.459 | -0.36 | +7.94 | +11.00 |
| F8 | -119.582 | -0.23 | +9.40 | +12.51 |
| F9 | -120.147 | +0.33 | +9.20 | +12.57 |
| F10 | -119.624 | -0.19 | +9.26 | +12.60 |
| F11 | -119.701 | -0.11 | +7.04 | +9.20 |
| F12 | -119.709 | -0.11 | +8.08 | +10.41 |
| F13 | -119.902 | +0.09 | +9.64 | +13.34 |
| F14 | -119.604 | -0.21 | +10.02 | +13.53 |
| F15 | -119.686 | -0.13 | +7.77 | +10.21 |
| F16 | -120.038 | +0.22 | +8.55 | +11.57 |
| F17 | -119.568 | -0.25 | +8.59 | +11.57 |
| F18 | -119.925 | +0.11 | +9.47 | +12.96 |
| F19 | -119.924 | +0.11 | +9.36 | +12.73 |
| F20 | -118.722 | -1.09 | +7.16 | +9.81 |
| F21 | -119.877 | +0.06 | +8.13 | +11.03 |
| F22 | -120.010 | +0.20 | +7.53 | +9.75 |
| F23 | -120.399 | +0.58 | +9.79 | +13.01 |
| F24 | -119.368 | -0.45 | +9.77 | +13.38 |
| F25 | -120.209 | +0.39 | +7.78 | +10.26 |
| F26 | -119.941 | +0.13 | +7.02 | +9.02 |
| F27 | -119.703 | -0.11 | +8.20 | +10.85 |
| F28 | -120.126 | +0.31 | +7.91 | +10.41 |

The Madelung potentials are Ewald sums over point charges at the other nuclei. A higher one binds electrons more tightly, but it leaves out the atom's own charge and the shapes of its neighbours, so it need not follow small shifts. Their energy, E = ½ Σ qV, is -8.87 eV per atom with the Bader charges and -15.86 with the nominal ones.

## The linear electro-optic effect: polymorph S4 of Np5Ge4F28

### Ordering F3-1 (P1)

It stands for 89% of the polymorph at 300 K. Its modes are its own, so what follows isn't averaged with other orderings.

The modes are from r²SCAN+rVV10 with a Hubbard U of 3.13 eV on Np, and the response to a field from HSE06, in our DFT code. The log of the vibrations tells of the spins and the U.

A field changes the inverse of ε∞ by r times the field, which is the linear electro-optic effect. In a field too fast for the crystal to change its shape, r has two parts. The electrons' is −4d/n⁴ along a principal axis, from the second-harmonic tensor d that was calculated for the second harmonics, in HSE06. In pm/V, with the light's pairs xx, yy, zz, yz, xz and xy as rows and the field along x, y and z as columns, it is:

```
 0.081  -0.005   0.279
 0.051  -0.086  -0.316
 0.163  -0.006  -0.136
 0.324  -0.316  -0.004
 0.293   0.317   0.160
-0.003   0.051   0.314
```

The ions' part comes from modes that both carry a dipole p and have a Raman tensor R. A field E moves the mode by p·E/ω², which changes ε∞ by 4πR/V times that. The dipoles and tensors are those calculated for the infrared and Raman spectra. The tensors are from frozen modes in HSE06, in version 0.2.0. Each mode gives the following to r₁₁, the largest entry of the whole, and to its own largest entry, in pm/V:

| cm⁻¹ | Symmetry | Size of p (e/√amu) | Size of R (Å²/√amu) | To r₁₁ | Its largest |
| --- | --- | --- | --- | --- | --- |
| 31.3 | A | 0.0536 | 0.171 | 0.3139 | 0.4326 |
| 36.5 | A | 0.0444 | 0.190 | -0.0299 | 0.2072 |
| 41.6 | A | 0.0891 | 0.175 | -0.0983 | 0.2672 |
| 43.3 | A | 0.0552 | 0.085 | -0.0297 | 0.1115 |
| 46.5 | A | 0.0943 | 0.224 | 0.1773 | 0.3174 |
| 52.3 | A | 0.1555 | 0.366 | 1.0050 | 1.0050 |
| 55.6 | A | 0.1710 | 0.211 | -0.0035 | 0.6886 |
| 61.8 | A | 0.1067 | 0.361 | 0.2121 | 0.3648 |
| 66.3 | A | 0.2157 | 0.297 | 0.1201 | 0.5486 |
| 70.8 | A | 0.1014 | 0.445 | 0.0799 | 0.4350 |
| 75.1 | A | 0.1098 | 0.310 | -0.0043 | 0.3200 |
| 80.7 | A | 0.2331 | 0.195 | -0.3075 | 0.3612 |
| 82.7 | A | 0.3208 | 0.415 | 0.2225 | 0.8227 |
| 87.9 | A | 0.2870 | 0.240 | 0.2221 | 0.3051 |
| 89.9 | A | 0.1716 | 0.501 | 0.4965 | 0.4965 |
| 92.5 | A | 0.1545 | 0.439 | 0.1216 | 0.3684 |
| 95.5 | A | 0.2520 | 0.267 | 0.3673 | 0.3673 |
| 99.6 | A | 0.1351 | 0.295 | 0.1736 | 0.1804 |
| 101.7 | A | 0.1701 | 0.192 | 0.0867 | 0.1366 |
| 105.5 | A | 0.3267 | 0.319 | -0.3534 | 0.3711 |
| 109.2 | A | 0.1530 | 0.406 | 0.0225 | 0.2273 |
| 111.9 | A | 0.2510 | 0.225 | 0.0087 | 0.1672 |
| 113.8 | A | 0.2303 | 0.325 | 0.1324 | 0.3281 |
| 116.4 | A | 0.1464 | 0.341 | -0.0037 | 0.1733 |
| 117.3 | A | 0.2211 | 0.237 | 0.1535 | 0.1535 |
| 120.0 | A | 0.1017 | 0.382 | 0.1089 | 0.1122 |
| 122.4 | A | 0.1478 | 0.526 | 0.0298 | 0.2996 |
| 125.8 | A | 0.3344 | 0.238 | 0.2259 | 0.2259 |
| 129.7 | A | 0.1483 | 0.218 | -0.0120 | 0.0783 |
| 131.5 | A | 0.2449 | 0.392 | 0.2866 | 0.2866 |
| 133.8 | A | 0.3295 | 0.402 | 0.1628 | 0.2759 |
| 137.1 | A | 0.3208 | 0.250 | -0.0279 | 0.1743 |
| 140.1 | A | 0.4353 | 0.483 | 0.0153 | 0.5527 |
| 143.4 | A | 0.1850 | 0.319 | -0.0532 | 0.1341 |
| 143.8 | A | 0.2527 | 0.399 | 0.0517 | 0.2042 |
| 145.8 | A | 0.2999 | 0.195 | -0.0808 | 0.0997 |
| 151.4 | A | 0.5165 | 0.383 | -0.0157 | 0.3833 |
| 154.4 | A | 0.1612 | 0.417 | 0.0671 | 0.1364 |
| 156.2 | A | 0.3445 | 0.391 | -0.0478 | 0.2010 |
| 161.8 | A | 0.1547 | 0.161 | -0.0145 | 0.0393 |
| 164.4 | A | 0.4107 | 0.428 | 0.0847 | 0.3641 |
| 166.3 | A | 0.0961 | 0.367 | 0.0109 | 0.0740 |
| 171.3 | A | 0.1481 | 0.245 | -0.0088 | 0.0681 |
| 174.3 | A | 0.0622 | 0.428 | 0.0198 | 0.0443 |
| 176.1 | A | 0.5036 | 0.458 | -0.0113 | 0.2395 |
| 181.4 | A | 0.2166 | 0.173 | -0.0003 | 0.0635 |
| 182.8 | A | 0.4948 | 0.186 | -0.0089 | 0.1221 |
| 189.7 | A | 0.4160 | 0.488 | 0.1022 | 0.2294 |
| 191.3 | A | 0.3809 | 0.241 | 0.0698 | 0.1000 |
| 193.6 | A | 0.3675 | 0.251 | 0.0098 | 0.0884 |
| 194.8 | A | 0.4698 | 0.202 | 0.0330 | 0.0891 |
| 201.6 | A | 0.3663 | 0.425 | 0.1031 | 0.1736 |
| 201.8 | A | 0.2940 | 0.492 | -0.0616 | 0.1173 |
| 205.1 | A | 0.2640 | 0.279 | -0.0206 | 0.0634 |
| 211.3 | A | 0.1540 | 0.286 | -0.0057 | 0.0422 |
| 213.8 | A | 0.4783 | 0.511 | -0.0005 | 0.3301 |
| 219.1 | A | 0.4077 | 0.300 | -0.0431 | 0.1047 |
| 220.8 | A | 0.4064 | 0.339 | 0.1166 | 0.1291 |
| 223.3 | A | 0.2029 | 0.453 | 0.0037 | 0.0721 |
| 232.5 | A | 0.2105 | 0.312 | 0.0255 | 0.0511 |
| 236.5 | A | 0.2945 | 0.457 | 0.0043 | 0.0963 |
| 237.2 | A | 0.2329 | 0.544 | -0.0201 | 0.1209 |
| 239.7 | A | 0.3634 | 0.412 | -0.0868 | 0.1349 |
| 247.5 | A | 0.1438 | 0.401 | -0.0061 | 0.0231 |
| 252.1 | A | 0.2989 | 0.361 | 0.0241 | 0.0519 |
| 255.1 | A | 0.1230 | 0.383 | 0.0050 | 0.0420 |
| 257.9 | A | 0.2212 | 0.365 | 0.0185 | 0.0559 |
| 261.9 | A | 0.2278 | 0.250 | -0.0015 | 0.0481 |
| 266.1 | A | 0.2188 | 0.359 | 0.0047 | 0.0514 |
| 266.8 | A | 0.3009 | 0.429 | 0.0516 | 0.0744 |
| 274.5 | A | 0.2946 | 0.201 | 0.0058 | 0.0275 |
| 275.8 | A | 0.3127 | 0.338 | 0.0241 | 0.0743 |
| 280.0 | A | 0.3134 | 0.592 | 0.1350 | 0.1350 |
| 289.2 | A | 0.1359 | 0.238 | 0.0169 | 0.0169 |
| 290.8 | A | 0.3168 | 0.373 | -0.0115 | 0.0463 |
| 303.5 | A | 0.2039 | 0.485 | 0.0361 | 0.0377 |
| 307.2 | A | 0.1800 | 0.797 | -0.0002 | 0.0728 |
| 312.4 | A | 0.5282 | 0.472 | -0.0596 | 0.1363 |
| 313.6 | A | 0.2919 | 0.359 | -0.0275 | 0.0400 |
| 320.5 | A | 0.6533 | 0.484 | -0.0948 | 0.0985 |
| 331.3 | A | 0.5720 | 0.572 | -0.0140 | 0.1030 |
| 337.4 | A | 0.5108 | 0.501 | -0.0006 | 0.1117 |
| 351.1 | A | 0.4437 | 0.406 | 0.0062 | 0.0687 |
| 356.3 | A | 0.3920 | 0.501 | 0.0382 | 0.0717 |
| 364.0 | A | 0.2450 | 0.438 | -0.0028 | 0.0364 |
| 365.6 | A | 0.5627 | 0.260 | 0.0080 | 0.0643 |
| 372.6 | A | 0.9798 | 0.254 | 0.0005 | 0.0878 |
| 375.5 | A | 0.5978 | 0.466 | -0.0195 | 0.0784 |
| 382.1 | A | 0.5308 | 0.602 | 0.0083 | 0.1020 |
| 389.4 | A | 1.0269 | 0.889 | 0.0157 | 0.3064 |
| 396.8 | A | 0.5424 | 0.336 | 0.0080 | 0.0434 |
| 404.5 | A | 0.4546 | 0.769 | 0.0001 | 0.1125 |
| 405.5 | A | 0.7670 | 1.257 | -0.0407 | 0.2323 |
| 408.4 | A | 0.4296 | 1.033 | 0.1105 | 0.1105 |
| 416.9 | A | 0.7673 | 1.482 | -0.0934 | 0.3332 |
| 420.8 | A | 0.7617 | 0.832 | 0.0220 | 0.1467 |
| 435.2 | A | 0.8421 | 1.469 | 0.3717 | 0.3717 |
| 454.1 | A | 0.2221 | 0.975 | -0.0501 | 0.0559 |
| 461.0 | A | 0.5562 | 1.418 | -0.1251 | 0.1880 |
| 470.6 | A | 0.5827 | 1.511 | 0.1681 | 0.2027 |
| 499.1 | A | 0.5715 | 0.969 | 0.0974 | 0.0974 |
| 518.0 | A | 0.8332 | 1.567 | 0.0184 | 0.2534 |
| 534.5 | A | 0.6433 | 0.776 | 0.0338 | 0.0420 |
| 553.8 | A | 0.1204 | 2.326 | 0.0180 | 0.0599 |
| 562.1 | A | 0.1951 | 0.739 | -0.0172 | 0.0181 |
| 574.0 | A | 0.1362 | 2.116 | 0.0415 | 0.0415 |
| 588.9 | A | 0.1433 | 0.607 | -0.0077 | 0.0102 |
| 594.5 | A | 0.0473 | 0.749 | -0.0049 | 0.0049 |

Together with the electrons' part, the tensor at zero strain is:

```
 4.889  -1.504   0.133
 2.102   0.507  -1.486
 1.755   1.254  -2.595
 0.291  -0.314   0.237
 0.290   1.337   1.490
-1.441   2.561   0.468
```

So r₁₁ is 0.081 from the electrons plus 4.808 from the ions, or 4.889 pm/V. The estimate for d gives an error of 0.001, an error of 0.0628 Å² in each atom's Raman slopes 0.103, the tests of the frequencies 0.048 and the error of ε∞ 0.012, which is 0.115 in quadrature. A slow field also strains the crystal, which adds a part that isn't included. The light's frequency is taken as zero.

The entries depend on the axes, which are the Cartesian ones of the relaxed cell. Over all directions the largest coefficient is 6.47, with the light polarised along (-0.86, 0.49, 0.15) and the field along (0.82, -0.54, -0.17).

#### A check with other Raman tensors

The tensors above were kept so that r agrees with the Raman spectrum. Averaged over the symmetry, they are these slopes of the cell's polarisability in Å², for a shift of one atom of each site along each axis, as xx, yy, zz, yz, xz and xy:

```
F1 x 0.913 -1.001 -0.792 0.301 1.788 0.913
F1 y 0.113 0.074 0.033 -0.141 0.256 0.147
F1 z -0.049 -0.793 -1.351 0.111 1.102 0.452
F2 x 8.516 3.082 2.630 0.274 0.357 -2.127
F2 y -2.672 -2.220 -1.087 -0.101 -0.070 1.055
F2 z 2.735 1.410 1.044 -0.331 0.881 -0.823
F3 x 0.705 0.240 -0.060 -0.083 0.287 -0.059
F3 y -0.274 0.099 0.260 0.280 -0.112 0.350
F3 z -0.107 0.527 0.227 0.513 -0.376 0.289
F4 x -1.436 -0.313 0.435 0.923 -1.623 -0.150
F4 y -0.016 -0.793 -0.691 -0.752 1.049 0.100
F4 z 0.047 -0.299 -0.690 -0.982 1.385 0.258
F5 x 2.610 0.630 0.246 -0.381 0.865 -0.733
F5 y -0.460 1.035 0.400 0.040 -0.030 0.888
F5 z 0.167 -0.749 -0.794 0.525 -0.079 0.023
F6 x -0.695 -0.262 -0.366 0.183 0.327 -0.294
F6 y 0.073 -1.040 -0.248 0.445 0.203 0.218
F6 z 0.973 1.432 -0.400 -0.676 -0.612 -0.018
F7 x -6.212 -2.109 -2.973 0.094 1.234 1.023
F7 y 1.693 -0.347 0.529 0.260 -0.625 -1.042
F7 z 0.855 0.712 1.270 -0.138 -0.795 -0.254
F8 x 4.366 2.381 2.873 -0.266 -0.532 0.026
F8 y 1.841 1.287 1.140 -0.337 -1.082 0.729
F8 z -1.855 -1.431 -2.549 0.321 2.208 -0.049
F9 x 0.156 1.199 0.644 0.388 -0.627 -0.292
F9 y -0.351 0.107 0.391 0.329 0.122 0.342
F9 z -1.055 1.302 0.803 0.994 0.360 -0.186
F10 x 1.112 -0.223 0.183 0.237 -0.637 0.198
F10 y -0.104 -1.342 0.247 -0.235 0.419 -0.291
F10 z 0.361 -0.792 0.566 0.136 -0.616 0.437
F11 x -0.218 0.259 -0.226 0.120 0.509 -0.112
F11 y -0.692 -3.998 -0.658 0.956 0.757 -0.320
F11 z 0.193 -0.132 -0.665 -0.407 -1.056 0.016
F12 x -3.008 -1.451 -0.929 0.256 -0.904 0.109
F12 y 2.430 2.075 0.964 0.243 0.925 0.373
F12 z 1.104 1.061 1.340 -0.106 0.715 0.519
F13 x 0.138 0.087 0.010 -0.161 0.421 -0.057
F13 y -0.351 0.188 -0.398 -1.583 -1.050 0.272
F13 z 1.395 -0.346 2.209 -0.336 -0.144 -0.103
F14 x -0.799 0.035 -0.325 -0.061 -0.315 0.220
F14 y 0.252 -0.043 0.846 0.830 -0.613 0.656
F14 z -0.808 0.202 -2.251 0.579 -0.196 -0.087
F15 x 0.183 -0.140 -0.290 0.397 1.227 -0.041
F15 y 1.356 1.902 0.831 0.430 0.071 -0.286
F15 z -0.899 -0.412 -0.903 -0.103 -1.550 0.609
F16 x -0.044 0.403 0.033 0.118 -0.166 0.616
F16 y 0.225 0.972 0.513 0.348 -0.537 1.243
F16 z -0.183 0.207 -0.570 0.140 -0.017 0.013
F17 x 3.428 0.989 0.903 0.276 0.780 -0.072
F17 y 2.064 1.245 0.108 -0.196 0.814 0.434
F17 z -0.477 -0.550 -1.123 -0.175 -0.136 0.297
F18 x 0.107 0.185 0.170 -0.070 0.152 0.184
F18 y 0.801 2.538 0.808 -0.385 0.987 -0.344
F18 z 0.082 -0.467 0.355 0.278 -0.129 -0.007
F19 x 0.650 0.096 0.208 -0.300 -0.123 0.254
F19 y 1.064 1.438 -0.034 -0.674 0.112 0.114
F19 z 0.295 -0.803 0.668 -0.822 0.041 -0.599
F20 x 0.493 0.015 -0.132 -0.269 1.624 -0.678
F20 y -0.822 -1.072 -0.447 1.238 -0.049 0.092
F20 z 3.121 2.578 3.829 -0.116 0.232 -0.104
F21 x -0.546 0.459 -0.107 -0.099 -0.370 -0.105
F21 y 0.131 -0.525 -0.315 0.586 0.144 0.923
F21 z -0.629 0.424 -1.243 0.087 0.021 0.000
F22 x 0.268 -1.047 0.458 -0.101 0.306 0.481
F22 y -0.884 1.902 -1.005 0.725 -0.323 -1.168
F22 z -0.439 1.322 0.222 0.442 -0.382 -0.531
F23 x -0.680 -1.549 -1.250 0.190 0.568 -0.221
F23 y 0.102 0.281 -0.041 0.109 -0.062 -0.222
F23 z 0.500 -0.301 0.159 -0.078 -0.205 -0.061
F24 x 5.978 1.926 1.865 -0.100 0.016 -0.319
F24 y -0.204 -0.764 -0.425 0.033 -0.091 1.289
F24 z -0.489 -0.011 -0.166 -0.118 1.384 0.084
F25 x -1.224 -0.699 0.457 0.006 0.429 0.517
F25 y 0.896 0.767 0.182 -0.192 0.000 0.131
F25 z -2.409 -2.215 -0.413 0.112 1.666 0.073
F26 x 0.379 -0.806 -0.439 -0.520 -0.106 -0.217
F26 y 1.406 -1.298 -0.487 -1.012 -0.563 -0.985
F26 z 0.868 -0.992 0.093 -0.632 -0.174 -0.615
F27 x -1.341 0.825 -0.746 0.034 -0.547 1.478
F27 y -0.093 -0.362 -0.413 0.434 -0.048 0.924
F27 z -0.129 0.626 0.220 -0.171 -0.258 0.156
F28 x -1.015 0.984 0.479 -0.820 0.043 1.422
F28 y -0.339 1.757 0.691 -1.320 -0.418 1.597
F28 z 1.164 -0.438 0.240 1.159 0.325 -0.954
Ge1 x -1.774 1.130 1.776 0.049 -2.448 -0.671
Ge1 y 0.472 -0.108 0.426 -2.314 -0.178 -0.053
Ge1 z 0.350 -2.687 -4.523 -0.600 1.137 0.566
Ge2 x -2.423 -2.072 -2.296 0.164 0.292 -1.190
Ge2 y -0.965 -2.359 0.489 1.127 -0.635 -3.919
Ge2 z -0.043 0.658 3.600 1.014 -3.316 0.134
Ge3 x 2.224 1.304 0.399 -0.290 -4.069 -0.092
Ge3 y -1.321 3.990 0.259 -1.422 -0.166 0.498
Ge3 z -0.435 -0.027 -4.338 1.137 -0.164 -0.214
Ge4 x -3.005 0.107 -0.115 0.653 1.922 3.044
Ge4 y -1.456 1.910 -1.167 1.494 1.369 1.428
Ge4 z -0.946 0.612 5.813 0.544 0.174 1.331
Np1 x -6.166 -1.989 -1.852 -0.725 -0.766 0.507
Np1 y 0.209 0.670 -0.594 -0.053 -0.497 -2.445
Np1 z -0.945 -0.409 0.637 -0.047 -1.340 -0.160
Np2 x -3.017 -1.231 -0.817 -0.064 -1.235 -0.672
Np2 y -1.627 -1.975 0.771 -0.419 -0.856 -0.218
Np2 z -2.927 0.205 -3.202 0.210 0.407 -0.661
Np3 x 2.637 -0.640 0.617 -0.112 0.380 -1.642
Np3 y -1.154 -2.218 -0.561 0.010 0.144 -1.991
Np3 z -0.020 0.027 1.292 -1.379 -1.371 0.177
Np4 x 1.024 -0.211 -0.269 0.233 0.732 -1.127
Np4 y -1.252 -2.191 -1.865 0.776 0.320 0.199
Np4 z 0.581 0.135 0.572 -0.150 0.737 0.340
Np5 x -2.285 -0.592 -0.401 -0.470 0.208 -0.121
Np5 y -0.089 -1.584 0.546 0.444 0.311 -0.715
Np5 z 0.054 0.413 0.021 -0.935 0.142 -0.347
```

With them the tensor at zero strain, in pm/V, is:

```
 5.116  -1.366   0.178
 2.417   0.415  -1.368
 2.101   1.437  -2.467
 0.295  -0.024   0.208
 0.552   1.526   1.572
-1.400   2.874   0.487
```

So they differ from the spectrum's by 12.4% in root mean square, have an estimated error of 1.1% of their largest entry, and give r₁₁ = 5.12, which is 4.7% from the first value.

The error bars are numerical, and rounded up. They leave out the functional's own error, which is usually the larger, and all effects of temperature.

For ordering F3-1 (P1), the program warns that it left out part of an open shell's relaxation, as too slow or unstable, so its third-order tensors aren't the fully static ones, and may be far off; the program warns that a resonance of an open shell makes its tensors uncertain.

## Optical properties of Np5Ge4F28 in polymorph S4

Values are for ordering F3-1 (P1) alone. It stands for 89% of this polymorph's weight at 300 K, which includes any orderings that have no DFT of their own.

#### Set-up

The cell has 37 atoms, and these vectors in Å, which fix the axes x, y and z and all fractional coordinates: a₁ = (8.3968, -0.4014, 0.1760); a₂ = (-1.6003, 8.4464, 0.1854); a₃ = (-0.6881, -0.1543, 8.2845). The ground state is that of r²SCAN+rVV10 in VASP, at 600 eV on a 2×2×2 mesh, with 327 valence electrons. A Hubbard U − J of 5.3 eV on the f shell of Np is added, as calculated in VASP for this composition, chosen within the range tried to match HSE06's gap, and the structure is kept as it was relaxed, without a U and with the relaxation's own spins. The spins are parallel, as in the relaxation, which need not be the lowest order.

```
       N       E                     dE             d eps       ncg     rms          rms(c)
DAV:   1     0.737602429573E+04    0.73760E+04   -0.13727E+05  9476   0.349E+03
DAV:   2     0.192698220263E+04   -0.54490E+04   -0.49161E+04  7672   0.135E+03
DAV:   3    -0.141396984280E+03   -0.20684E+04   -0.17825E+04  9992   0.507E+02
DAV:   4    -0.693309229491E+03   -0.55191E+03   -0.50981E+03 10576   0.272E+02
DAV:   5    -0.745928129743E+03   -0.52619E+02   -0.51964E+02 11616   0.105E+02
DAV:   6    -0.749524583934E+03   -0.35965E+01   -0.35699E+01 13200   0.261E+01    0.402E+01
DAV:   7    -0.648357859760E+03    0.10117E+03   -0.24142E+01  9528   0.322E+01    0.300E+01
DAV:   8    -0.656873769953E+03   -0.85159E+01   -0.52537E+01 12760   0.388E+01    0.177E+01
DAV:   9    -0.659624205219E+03   -0.27504E+01   -0.12351E+01 11152   0.167E+01    0.155E+01
DAV:  10    -0.660980989852E+03   -0.13568E+01   -0.27062E+00 11160   0.878E+00    0.103E+01
DAV:  11    -0.662152881100E+03   -0.11719E+01   -0.10444E+00 12688   0.726E+00    0.554E+00
DAV:  12    -0.662858842662E+03   -0.70596E+00   -0.56743E-01 11536   0.592E+00    0.175E+00
DAV:  13    -0.663049125031E+03   -0.19028E+00   -0.39661E-01 10016   0.339E+00    0.126E+00
DAV:  14    -0.663139309854E+03   -0.90185E-01   -0.13062E-01 11232   0.136E+00    0.109E+00
DAV:  15    -0.663274605912E+03   -0.13530E+00   -0.34025E-02 12960   0.133E+00    0.868E-01
DAV:  16    -0.663465374215E+03   -0.19077E+00   -0.50792E-02 13272   0.215E+00    0.710E-01
DAV:  17    -0.663567221128E+03   -0.10185E+00   -0.62971E-02 11952   0.131E+00    0.722E-01
DAV:  18    -0.663588013172E+03   -0.20792E-01   -0.25859E-02  9368   0.560E-01    0.733E-01
DAV:  19    -0.663585038834E+03    0.29743E-02   -0.31580E-03 11168   0.209E-01    0.735E-01
DAV:  20    -0.663578165241E+03    0.68736E-02   -0.89357E-04  9520   0.996E-02    0.749E-01
DAV:  21    -0.663671454804E+03   -0.93290E-01   -0.75663E-03 12368   0.101E+00    0.686E-01
DAV:  22    -0.663839049193E+03   -0.16759E+00   -0.32671E-02 12776   0.190E+00    0.663E-01
DAV:  23    -0.663992355320E+03   -0.15331E+00   -0.49610E-02 13016   0.186E+00    0.630E-01
DAV:  24    -0.664246466110E+03   -0.25411E+00   -0.13397E-01 12976   0.391E+00    0.522E-01
DAV:  25    -0.664254604489E+03   -0.81384E-02   -0.99563E-02  9808   0.142E+00    0.494E-01
DAV:  26    -0.664335297297E+03   -0.80693E-01   -0.36127E-02 12928   0.165E+00    0.446E-01
DAV:  27    -0.664405113637E+03   -0.69816E-01   -0.33736E-02 13040   0.167E+00    0.345E-01
DAV:  28    -0.664448471259E+03   -0.43358E-01   -0.37348E-02 13000   0.135E+00    0.299E-01
DAV:  29    -0.664465089197E+03   -0.16618E-01   -0.20099E-02 11000   0.704E-01    0.231E-01
DAV:  30    -0.664487768858E+03   -0.22680E-01   -0.93288E-03 12456   0.909E-01    0.226E-01
DAV:  31    -0.664498173106E+03   -0.10404E-01   -0.10113E-02 11696   0.571E-01    0.199E-01
DAV:  32    -0.664506061511E+03   -0.78884E-02   -0.65235E-03 11680   0.391E-01    0.192E-01
DAV:  33    -0.664506841146E+03   -0.77963E-03   -0.56972E-03  8288   0.236E-01    0.200E-01
DAV:  34    -0.664508665168E+03   -0.18240E-02   -0.21317E-04  8776   0.128E-01    0.204E-01
DAV:  35    -0.664505096575E+03    0.35686E-02   -0.43174E-04  9184   0.212E-01    0.228E-01
DAV:  36    -0.664506642770E+03   -0.15462E-02   -0.13355E-04  9128   0.129E-01    0.253E-01
DAV:  37    -0.664505336448E+03    0.13063E-02   -0.49738E-04 10960   0.163E-01    0.373E-01
DAV:  38    -0.664495818516E+03    0.95179E-02   -0.31782E-03 11568   0.422E-01    0.745E-01
DAV:  39    -0.664482589694E+03    0.13229E-01   -0.51279E-03 11104   0.508E-01    0.109E+00
DAV:  40    -0.664484748971E+03   -0.21593E-02   -0.23176E-03  9080   0.199E-01    0.104E+00
DAV:  41    -0.664486685017E+03   -0.19360E-02   -0.20021E-04  9352   0.870E-02    0.101E+00
DAV:  42    -0.664487726900E+03   -0.10419E-02   -0.23421E-04  6920   0.475E-02    0.101E+00
DAV:  43    -0.664485012938E+03    0.27140E-02   -0.13310E-04  8384   0.124E-01    0.105E+00
DAV:  44    -0.664504812347E+03   -0.19799E-01   -0.53773E-03 11608   0.809E-01    0.863E-01
DAV:  45    -0.664517403220E+03   -0.12591E-01   -0.54950E-03 12392   0.585E-01    0.840E-01
DAV:  46    -0.664534468153E+03   -0.17065E-01   -0.76801E-03 12408   0.856E-01    0.829E-01
DAV:  47    -0.664540002963E+03   -0.55348E-02   -0.67412E-03 11808   0.345E-01    0.862E-01
DAV:  48    -0.664543644247E+03   -0.36413E-02   -0.73513E-04  9248   0.215E-01    0.848E-01
DAV:  49    -0.664549283918E+03   -0.56397E-02   -0.13239E-03 10608   0.306E-01    0.821E-01
DAV:  50    -0.664556556937E+03   -0.72730E-02   -0.22543E-03 11560   0.429E-01    0.783E-01
DAV:  51    -0.664560544703E+03   -0.39878E-02   -0.36452E-03  9240   0.266E-01    0.743E-01
DAV:  52    -0.664560153930E+03    0.39077E-03   -0.18285E-03  6648   0.157E-01    0.767E-01
DAV:  53    -0.664560322131E+03   -0.16820E-03   -0.99118E-05  6264   0.487E-02    0.764E-01
DAV:  54    -0.664560510300E+03   -0.18817E-03   -0.31749E-05  6096   0.210E-02    0.765E-01
DAV:  55    -0.664561915881E+03   -0.14056E-02   -0.68092E-05  7096   0.935E-02    0.749E-01
DAV:  56    -0.664566108539E+03   -0.41927E-02   -0.69688E-04  9632   0.290E-01    0.710E-01
DAV:  57    -0.664572991261E+03   -0.68827E-02   -0.25381E-03 11776   0.461E-01    0.638E-01
DAV:  58    -0.664572997892E+03   -0.66302E-05   -0.14399E-03  7160   0.108E-01    0.656E-01
DAV:  59    -0.664572379262E+03    0.61863E-03   -0.59294E-05  7504   0.757E-02    0.679E-01
DAV:  60    -0.664566938368E+03    0.54409E-02   -0.11896E-03 10104   0.368E-01    0.737E-01
DAV:  61    -0.664567094510E+03   -0.15614E-03   -0.51954E-04  7376   0.748E-02    0.739E-01
DAV:  62    -0.664570878296E+03   -0.37838E-02   -0.60227E-04  9776   0.244E-01    0.662E-01
DAV:  63    -0.664570556074E+03    0.32222E-03   -0.23629E-04  7840   0.846E-02    0.660E-01
DAV:  64    -0.664572928944E+03   -0.23729E-02   -0.26447E-04  9072   0.185E-01    0.675E-01
DAV:  65    -0.664576090915E+03   -0.31620E-02   -0.91809E-04 11848   0.341E-01    0.799E-01
DAV:  66    -0.664582851842E+03   -0.67609E-02   -0.26316E-03 11664   0.496E-01    0.774E-01
DAV:  67    -0.664586025210E+03   -0.31734E-02   -0.23654E-03 10704   0.249E-01    0.786E-01
DAV:  68    -0.664585482492E+03    0.54272E-03   -0.59907E-04  7176   0.108E-01    0.821E-01
DAV:  69    -0.664585080979E+03    0.40151E-03   -0.13331E-04  8616   0.876E-02    0.852E-01
DAV:  70    -0.664588542329E+03   -0.34613E-02   -0.51764E-04  8944   0.273E-01    0.825E-01
DAV:  71    -0.664591946051E+03   -0.34037E-02   -0.90826E-04 10552   0.263E-01    0.796E-01
DAV:  72    -0.664594032142E+03   -0.20861E-02   -0.79474E-04  9392   0.172E-01    0.786E-01
DAV:  73    -0.664594022773E+03    0.93688E-05   -0.40055E-04  6392   0.658E-02    0.792E-01
DAV:  74    -0.664594050452E+03   -0.27680E-04   -0.19825E-05  5856   0.194E-02    0.791E-01
DAV:  75    -0.664593892543E+03    0.15791E-03   -0.25347E-06  4136   0.205E-02    0.790E-01
DAV:  76    -0.664593893120E+03   -0.57718E-06   -0.32657E-06  4224   0.770E-03
   1 F= -.66459389E+03 E0= -.66459389E+03  d E =-.187687E-22  mag=    15.0000
```

Its density was then held while many empty bands were found on other meshes. ε₂ is the sum of the squared dipoles of all the vertical transitions at each energy, broadened by Gaussians of 0.1 eV, since tetrahedra need too much memory in so large a cell. This treats electrons and holes as independent, so it has no excitons, no local fields and no transitions that need a phonon. These are the optical run's main settings.

```
ENCUT = 600
NBANDS = 343
ISMEAR = 0
SIGMA = 0.1
ISPIN = 2
LDAU = True
LDAUL = -1 -1 3
LDAUU = 0.0 0.0 5.3
METAGGA = R2SCAN
LUSE_VDW = True
BPARAM = 11.95
CPARAM = 0.0093
ICHARG = 11
LOPTICS = True
OMEGAMAX = 120
NEDOS = 12001
CSHIFT = 1e-06
```

#### Convergence

On the 2×1×1 mesh VASP's real part begins with the static tensor:

```
  frequency dependent      REAL DIELECTRIC FUNCTION (independent particle, no local field effects) density-density
     E(ev)        X           Y           Z
    0.000000    2.591177    2.611684    2.633031
```

On the 3×2×2 mesh VASP's real part begins with the static tensor:

```
  frequency dependent      REAL DIELECTRIC FUNCTION (independent particle, no local field effects) density-density
     E(ev)        X           Y           Z
    0.000000    2.596803    2.585567    2.650723
```

| Mesh | Distinct points | Bands | Complete to (eV) | Least direct gap (eV) | ε₁(0) along x | Along y | Along z | Mean |
| --- | --- | --- | --- | --- | --- | --- | --- | --- |
| 2×1×1 | 2 | 344 | 25.2 | 3.396 | 2.591 | 2.612 | 2.633 | 2.612 |
| 3×2×2 | 8 | 352 | 26.09 | 3.355 | 2.597 | 2.585 | 2.651 | 2.611 |

A run is complete up to its top band's lowest level, measured from the valence top. VASP rounds the number of bands up to suit its processors, so two meshes can have unlike numbers. The finer mesh is the one used from here on. As a check, the static limit was also summed directly from the dipoles at the mesh's points, as ε = 1 + (8π e²/V) Σ w r²/ΔE, where r² is the squared dipole as a mean over x, y and z, with e² = 14.400 eV Å, V = 583.60 Å³ and w each point's weight with its spins. That gives 2.611, against 2.611 from VASP. Up to 23 eV, where both runs are complete, this sum is 2.426 on the coarser mesh and 2.418 on the finer. The table shows how this sum and the oscillator strengths build up with the transitions' energy.

| Up to (eV) | ε₁(0) so far | Electrons' worth of strength |
| --- | --- | --- |
| 4 | 1.009 | 0.05 |
| 5 | 1.030 | 0.23 |
| 6 | 1.133 | 1.64 |
| 7 | 1.307 | 4.75 |
| 8 | 1.449 | 8.11 |
| 9 | 1.589 | 12.41 |
| 10 | 1.715 | 17.25 |
| 11 | 1.844 | 23.26 |
| 12 | 1.962 | 29.87 |
| 14 | 2.137 | 42.18 |
| 16 | 2.233 | 51.24 |
| 18 | 2.296 | 59.00 |
| 20 | 2.351 | 67.31 |
| 22 | 2.397 | 75.97 |
| 24 | 2.436 | 84.70 |
| 26 | 2.498 | 100.95 |
| 28 | 2.551 | 117.43 |
| 30 | 2.583 | 128.78 |
| all | 2.611 | 142.62 |

A complete set of bands would give about the cell's 327 electrons, so 184 are missing, all in transitions above 26.09 eV. One electron's strength at the energy ΔE adds (4π e² ħ²/mV)/ΔE² = 2.36 eV²/ΔE² to the static permittivity. So the permittivity here is too low, by at most 184 × 2.36/26.09² = 0.64, and by less as far as those transitions lie higher.

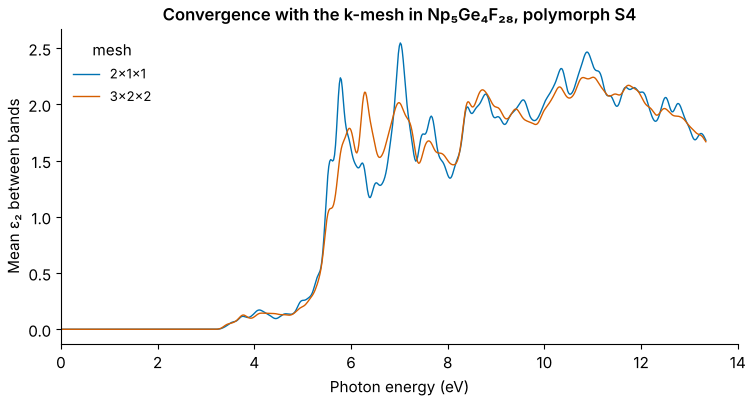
The mean ε₂ of transitions between bands on each k-mesh, as calculated, with no shift and no further smoothing.

#### The gap

The band edges were sought on the finer mesh and in a further run at the held density, at Γ and at the points where the band edges lay without a U. These are VASP's levels in eV round the gap, where the edges and the least direct gap lie.

```
 spin component 2
 k-point     1 :       0.0000    0.5000    0.0000
  band No.  band energies     occupation
    155       0.7569      1.00000
    156       1.2464      1.00000
    157       5.6566      0.00000
    158       5.7482      0.00000
 spin component 1
 k-point     4 :       0.0000    0.0000    0.0000
  band No.  band energies     occupation
    170       0.8621      1.00000
    171       1.1646      1.00000
    172       4.5950      0.00000
    173       4.6592      0.00000
 spin component 1
 k-point     1 :       0.0000    0.5000    0.0000
  band No.  band energies     occupation
    170       0.7817      1.00000
    171       1.2449      1.00000
    172       4.5998      0.00000
    173       4.6542      0.00000
```

So r²SCAN+rVV10+U has the valence top at (0, 0.5, 0), spin 2 and the conduction bottom at Γ, spin 1, and its gap is 4.5950 − 1.2464 = 3.349 eV. The least direct gap is 3.355 eV, at (0, 0.5, 0), spin 1.

A semilocal functional tends to make gaps too narrow, so the levels were calculated again in the hybrid HSE06, with no U. On the mesh first chosen it gave no result, so a second one stands in. It was run at 500 eV on a 1×1×1 mesh, with the points where the band edges lay without a U added at no weight where the mesh lacks them. r²SCAN+U was run first with the same settings and no rVV10, to give the starting orbitals and a gap to compare with.

```
 spin component 1
 k-point     1 :       0.0000    0.0000    0.0000
  band No.  band energies     occupation
    170       0.8789      1.00000
    171       1.1798      1.00000
    172       4.6162      0.00000
    173       4.6873      0.00000
 k-point     2 :       0.5000    0.0000    0.5000
  band No.  band energies     occupation
    170       0.8317      1.00000
    171       1.1834      1.00000
    172       4.6202      0.00000
    173       4.6579      0.00000
 k-point     3 :       0.5000    0.0000    0.0000
  band No.  band energies     occupation
    170       0.7648      1.00000
    171       1.2216      1.00000
    172       4.6167      0.00000
    173       4.6643      0.00000
 spin component 2
 k-point     1 :       0.0000    0.0000    0.0000
  band No.  band energies     occupation
    155       0.8722      1.00000
    156       1.1764      1.00000
    157       5.6691      0.00000
    158       5.7446      0.00000
 k-point     2 :       0.5000    0.0000    0.5000
  band No.  band energies     occupation
    155       0.8139      1.00000
    156       1.1674      1.00000
    157       5.6643      0.00000
    158       5.7411      0.00000
 k-point     3 :       0.5000    0.0000    0.0000
  band No.  band energies     occupation
    155       0.7576      1.00000
    156       1.2216      1.00000
    157       5.6598      0.00000
    158       5.7304      0.00000
```

Its gap is 4.6162 − 1.2216 = 3.395 eV, and its least direct gap among these few points 3.395 eV. The hybrid then took these settings and cycles.

```
ENCUT = 500
NBANDS = 208
ISPIN = 2
GGA = PE
LHFCALC = True
HFSCREEN = 0.20787
PRECFOCK = Fast
```

```
       N       E                     dE             d eps       ncg     rms          rms(c)
DAV:   1    -0.315531115075E+03   -0.31553E+03   -0.11301E+01  3616   0.426E+01    0.531E+00
DAV:   2    -0.315983686712E+03   -0.45257E+00   -0.47157E+00  3344   0.889E+00    0.504E+00
DAV:   3    -0.315997465571E+03   -0.13779E-01   -0.40140E-01  4576   0.280E+00    0.380E+00
DAV:   4    -0.316006946291E+03   -0.94807E-02   -0.80900E-02  4224   0.110E+00    0.281E+00
DAV:   5    -0.316007805305E+03   -0.85901E-03   -0.24647E-02  4032   0.702E-01    0.205E+00
DAV:   6    -0.316007330196E+03    0.47511E-03   -0.10804E-02  4000   0.517E-01    0.153E+00
DAV:   7    -0.316006901199E+03    0.42900E-03   -0.36725E-03  2624   0.351E-01    0.115E+00
DAV:   8    -0.316006679361E+03    0.22184E-03   -0.37734E-03  2416   0.255E-01    0.876E-01
DAV:   9    -0.316006685876E+03   -0.65156E-05   -0.17595E-03  1792   0.215E-01
   1 F= -.31600669E+03 E0= -.31600669E+03  d E =-.150179E-18  mag=    15.0000
```

These are its levels at every point that was run.

```
 spin component 1
 k-point     1 :       0.0000    0.0000    0.0000
  band No.  band energies     occupation
    170       0.5380      1.00000
    171       0.6635      1.00000
    172       4.1276      0.00000
    173       4.2082      0.00000
 k-point     2 :       0.5000    0.0000    0.5000
  band No.  band energies     occupation
    170       0.6744      1.00000
    171       0.7326      1.00000
    172       4.1246      0.00000
    173       4.1548      0.00000
 k-point     3 :       0.5000    0.0000    0.0000
  band No.  band energies     occupation
    170       0.5617      1.00000
    171       0.7105      1.00000
    172       4.1175      0.00000
    173       4.1726      0.00000
 spin component 2
 k-point     1 :       0.0000    0.0000    0.0000
  band No.  band energies     occupation
    155       0.3142      1.00000
    156       0.5789      1.00000
    157       5.2834      0.00000
    158       5.3740      0.00000
 k-point     2 :       0.5000    0.0000    0.5000
  band No.  band energies     occupation
    155       0.2579      1.00000
    156       0.6161      1.00000
    157       5.2796      0.00000
    158       5.3556      0.00000
 k-point     3 :       0.5000    0.0000    0.0000
  band No.  band energies     occupation
    155       0.1992      1.00000
    156       0.6374      1.00000
    157       5.2774      0.00000
    158       5.3563      0.00000
```

The valence top lies at (0.5, 0, 0.5) in spin 1 and the conduction bottom at (0.5, 0, 0) in spin 1, so the gap is 4.1175 − 0.7326 = 3.385 eV. Among these points the least direct gap is 3.392 eV, at (0.5, 0, 0.5). At the same settings the hybrid thus changes the gap by -0.010 eV. Those settings, with no rVV10, a lower cutoff and fewer points, take the gap from r²SCAN+rVV10+U's 3.349 to 3.395 eV, which no error bar here covers. Against the gap of the spectrum's own bands, HSE06's lies 3.3849 − 3.3486 = 0.0363 eV higher. Moving all their empty levels up by that puts their least direct gap at 3.355 + 0.036 = 3.39 eV.

U was chosen so that r²SCAN+U gives HSE06's gap in this composition, so the two gaps agree largely by construction.

These are the gaps within each spin, from the levels of those two runs.

| Spin | r²SCAN+U (eV) | HSE06 (eV) | Change |
| --- | --- | --- | --- |
| 1 | 3.395 | 3.385 | -0.010 |
| 2 | 4.438 | 4.640 | +0.202 |

Heavy atoms' orbitals make up part of the band edges, so r²SCAN+U was also run with spinors and spin–orbit coupling, self-consistently on a 2×2×2 mesh with the points where the band edges lay without a U added, and with the spins along z. These are the edges without the coupling, and then with it, where each level holds one electron.

```
 spin component 2
 k-point     3 :       0.0000    0.5000    0.0000
  band No.  band energies     occupation
    155       0.7693      1.00000
    156       1.2537      1.00000
    157       5.6540      0.00000
    158       5.7483      0.00000
 spin component 1
 k-point     1 :       0.0000    0.0000    0.0000
  band No.  band energies     occupation
    170       0.8750      1.00000
    171       1.1716      1.00000
    172       4.5771      0.00000
    173       4.6423      0.00000
```

```
 k-point     3 :       0.0000    0.5000    0.0000
  band No.  band energies     occupation
    324       0.7680      1.00000
    325       0.7862      1.00000
    326       1.2564      1.00000
    327       1.2619      1.00000
    328       4.5385      0.00000
    329       4.6429      0.00000
    330       4.7025      0.00000
    331       4.7390      0.00000
 k-point     2 :       0.5000    0.0000    0.0000
  band No.  band energies     occupation
    324       0.7539      1.00000
    325       0.7631      1.00000
    326       1.2242      1.00000
    327       1.2269      1.00000
    328       4.5271      0.00000
    329       4.6386      0.00000
    330       4.6831      0.00000
    331       4.7476      0.00000
```

The gap goes from 4.5771 − 1.2537 = 3.323 eV to 4.5271 − 1.2619 = 3.265 eV, a change of -0.058 eV. Added to HSE06's gap, that gives 3.33 eV. The spectrum below leaves the coupling out.

#### Which transitions are allowed

A transition's oscillator strength along an axis is f = ΔE |r|² / (ħ²/2m), with r the dipole between its two states, read from VASP's file WAVEDER. It is added up over degenerate levels, for one spin. ħ²/2m is 3.810 eV Å². Here and below, physical constants are CODATA's. V1 is the highest filled band and C1 the lowest empty one. Here a transition counts as allowed if f reaches 0.05 along some axis, as forbidden if it stays under 0.001, and as weak in between. These are the lowest at the points of the further run, among those from at most the 11 highest filled bands to at most the 7 lowest empty ones, with r²SCAN+rVV10+U's own energies.

At (0, 0.5, 0):

| ΔE (eV) | Spin | From | To | r² along x, y, z (Å²) | f along x | f along y | f along z | Kind |
| --- | --- | --- | --- | --- | --- | --- | --- | --- |
| 3.355 | 1 | V1 (Ge s 42%, F p 41% and Ge p 12%) | C1 (Np f 95%) | 0.0002, 0.0019, 0.0015 | 0.0002 | 0.0016 | 0.0013 | weak |
| 3.409 | 1 | V1 (Ge s 42%, F p 41% and Ge p 12%) | C2 (Np f 94%) | 0.0004, 0.0008, 0.0193 | 0.0004 | 0.0007 | 0.0173 | weak |
| 3.528 | 1 | V1 (Ge s 42%, F p 41% and Ge p 12%) | C3 (Np f 93%) | 0.0053, 0.0000, 0.0058 | 0.0049 | 0.0000 | 0.0053 | weak |
| 3.534 | 1 | V1 (Ge s 42%, F p 41% and Ge p 12%) | C4 (Np f 93%) | 0.0002, 0.0020, 0.0174 | 0.0002 | 0.0018 | 0.0161 | weak |
| 3.621 | 1 | V1 (Ge s 42%, F p 41% and Ge p 12%) | C5 (Np f 94%) | 0.0014, 0.0088, 0.0134 | 0.0013 | 0.0083 | 0.0127 | weak |
| 3.661 | 1 | V1 (Ge s 42%, F p 41% and Ge p 12%) | C6 (Np f 94%) | 0.0103, 0.0017, 0.0030 | 0.0099 | 0.0017 | 0.0029 | weak |
| 3.725 | 1 | V1 (Ge s 42%, F p 41% and Ge p 12%) | C7 (Np f 93%) | 0.0000, 0.0078, 0.0013 | 0.0001 | 0.0076 | 0.0013 | weak |
| 3.818 | 1 | V2 (F p 44%, Ge s 37% and Ge p 12%) | C1 (Np f 95%) | 0.0000, 0.0085, 0.0038 | 0.0000 | 0.0085 | 0.0038 | weak |
| 3.873 | 1 | V2 (F p 44%, Ge s 37% and Ge p 12%) | C2 (Np f 94%) | 0.0007, 0.0062, 0.0002 | 0.0007 | 0.0063 | 0.0002 | weak |
| 3.992 | 1 | V2 (F p 44%, Ge s 37% and Ge p 12%) | C3 (Np f 93%) | 0.0037, 0.0029, 0.0003 | 0.0039 | 0.0031 | 0.0004 | weak |
| 3.997 | 1 | V2 (F p 44%, Ge s 37% and Ge p 12%) | C4 (Np f 93%) | 0.0000, 0.0002, 0.0041 | 0.0000 | 0.0002 | 0.0043 | weak |
| 4.085 | 1 | V2 (F p 44%, Ge s 37% and Ge p 12%) | C5 (Np f 94%) | 0.0011, 0.0021, 0.0010 | 0.0012 | 0.0022 | 0.0011 | weak |

At (0.5, 0, 0.5):

| ΔE (eV) | Spin | From | To | r² along x, y, z (Å²) | f along x | f along y | f along z | Kind |
| --- | --- | --- | --- | --- | --- | --- | --- | --- |
| 3.434 | 1 | V1 (F p 42%, Ge s 41% and Ge p 11%) | C1 (Np f 94%) | 0.0051, 0.0077, 0.0086 | 0.0046 | 0.0069 | 0.0078 | weak |
| 3.458 | 1 | V1 (F p 42%, Ge s 41% and Ge p 11%) | C2 (Np f 95%) | 0.0014, 0.0030, 0.0013 | 0.0013 | 0.0027 | 0.0012 | weak |
| 3.569 | 1 | V1 (F p 42%, Ge s 41% and Ge p 11%) | C3 (Np f 93%) | 0.0022, 0.0040, 0.0042 | 0.0020 | 0.0038 | 0.0040 | weak |
| 3.671 | 1 | V1 (F p 42%, Ge s 41% and Ge p 11%) | C4 (Np f 94%) | 0.0008, 0.0036, 0.0000 | 0.0008 | 0.0034 | 0.0000 | weak |
| 3.686 | 1 | V1 (F p 42%, Ge s 41% and Ge p 11%) | C5 (Np f 93%) | 0.0003, 0.0051, 0.0107 | 0.0003 | 0.0049 | 0.0103 | weak |
| 3.740 | 1 | V1 (F p 42%, Ge s 41% and Ge p 11%) | C6 (Np f 94%) | 0.0006, 0.0039, 0.0316 | 0.0006 | 0.0038 | 0.0310 | weak |
| 3.778 | 1 | V1 (F p 42%, Ge s 41% and Ge p 11%) | C7 (Np f 93%) | 0.0038, 0.0061, 0.0008 | 0.0038 | 0.0060 | 0.0008 | weak |
| 3.797 | 1 | V2 (F p 45%, Ge s 36% and Ge p 12%) | C1 (Np f 94%) | 0.0005, 0.0024, 0.0069 | 0.0005 | 0.0024 | 0.0069 | weak |
| 3.822 | 1 | V2 (F p 45%, Ge s 36% and Ge p 12%) | C2 (Np f 95%) | 0.0002, 0.0010, 0.0000 | 0.0002 | 0.0010 | 0.0000 | weak |
| 3.885 | 1 | V3 (F p 41%, Ge s 40% and Ge p 12%) | C1 (Np f 94%) | 0.0017, 0.0018, 0.0000 | 0.0017 | 0.0019 | 0.0000 | weak |
| 3.909 | 1 | V3 (F p 41%, Ge s 40% and Ge p 12%) | C2 (Np f 95%) | 0.0005, 0.0000, 0.0014 | 0.0005 | 0.0000 | 0.0014 | weak |
| 3.933 | 1 | V2 (F p 45%, Ge s 36% and Ge p 12%) | C3 (Np f 93%) | 0.0000, 0.0000, 0.0024 | 0.0000 | 0.0000 | 0.0024 | weak |

At (0.5, 0, 0):

| ΔE (eV) | Spin | From | To | r² along x, y, z (Å²) | f along x | f along y | f along z | Kind |
| --- | --- | --- | --- | --- | --- | --- | --- | --- |
| 3.396 | 1 | V1 (F p 43%, Ge s 40% and Ge p 11%) | C1 (Np f 94%) | 0.0025, 0.0059, 0.0000 | 0.0022 | 0.0052 | 0.0000 | weak |
| 3.427 | 1 | V1 (F p 43%, Ge s 40% and Ge p 11%) | C2 (Np f 95%) | 0.0018, 0.0019, 0.0018 | 0.0016 | 0.0017 | 0.0016 | weak |
| 3.540 | 1 | V1 (F p 43%, Ge s 40% and Ge p 11%) | C3 (Np f 94%) | 0.0042, 0.0003, 0.0232 | 0.0039 | 0.0003 | 0.0216 | weak |
| 3.629 | 1 | V1 (F p 43%, Ge s 40% and Ge p 11%) | C4 (Np f 94%) | 0.0006, 0.0000, 0.0001 | 0.0006 | 0.0000 | 0.0001 | forbidden |
| 3.654 | 1 | V1 (F p 43%, Ge s 40% and Ge p 11%) | C5 (Np f 93%) | 0.0020, 0.0004, 0.0022 | 0.0019 | 0.0003 | 0.0021 | weak |
| 3.700 | 1 | V1 (F p 43%, Ge s 40% and Ge p 11%) | C6 (Np f 94%) | 0.0024, 0.0051, 0.0058 | 0.0023 | 0.0050 | 0.0056 | weak |
| 3.744 | 1 | V1 (F p 43%, Ge s 40% and Ge p 11%) | C7 (Np f 93%) | 0.0002, 0.0115, 0.0032 | 0.0002 | 0.0113 | 0.0032 | weak |
| 3.852 | 1 | V2 (F p 43%, Ge s 39% and Ge p 13%) | C1 (Np f 94%) | 0.0000, 0.0011, 0.0021 | 0.0000 | 0.0012 | 0.0021 | weak |
| 3.882 | 1 | V2 (F p 43%, Ge s 39% and Ge p 13%) | C2 (Np f 95%) | 0.0005, 0.0005, 0.0094 | 0.0005 | 0.0005 | 0.0096 | weak |
| 3.929 | 1 | V3 (F p 42%, Ge s 40% and Ge p 12%) | C1 (Np f 94%) | 0.0024, 0.0044, 0.0030 | 0.0024 | 0.0046 | 0.0031 | weak |
| 3.959 | 1 | V3 (F p 42%, Ge s 40% and Ge p 12%) | C2 (Np f 95%) | 0.0029, 0.0001, 0.0006 | 0.0031 | 0.0001 | 0.0006 | weak |
| 3.996 | 1 | V2 (F p 43%, Ge s 39% and Ge p 13%) | C3 (Np f 94%) | 0.0002, 0.0012, 0.0043 | 0.0002 | 0.0012 | 0.0045 | weak |

At Γ:

| ΔE (eV) | Spin | From | To | r² along x, y, z (Å²) | f along x | f along y | f along z | Kind |
| --- | --- | --- | --- | --- | --- | --- | --- | --- |
| 3.430 | 1 | V1 (F p 43%, Ge s 40% and Ge p 10%) | C1 (Np f 95%) | 0.0001, 0.0022, 0.0020 | 0.0001 | 0.0020 | 0.0018 | weak |
| 3.495 | 1 | V1 (F p 43%, Ge s 40% and Ge p 10%) | C2 (Np f 94%) | 0.0036, 0.0008, 0.0063 | 0.0033 | 0.0007 | 0.0058 | weak |
| 3.579 | 1 | V1 (F p 43%, Ge s 40% and Ge p 10%) | C3 (Np f 94%) | 0.0036, 0.0005, 0.0198 | 0.0033 | 0.0004 | 0.0186 | weak |
| 3.645 | 1 | V1 (F p 43%, Ge s 40% and Ge p 10%) | C4 (Np f 93%) | 0.0036, 0.0007, 0.0007 | 0.0035 | 0.0007 | 0.0007 | weak |
| 3.706 | 1 | V1 (F p 43%, Ge s 40% and Ge p 10%) | C5 (Np f 93%) | 0.0032, 0.0076, 0.0118 | 0.0031 | 0.0073 | 0.0114 | weak |
| 3.733 | 1 | V2 (F p 41%, Ge s 39% and Ge p 15%) | C1 (Np f 95%) | 0.0000, 0.0099, 0.0015 | 0.0000 | 0.0097 | 0.0015 | weak |
| 3.744 | 1 | V1 (F p 43%, Ge s 40% and Ge p 10%) | C6 (Np f 94%) | 0.0051, 0.0114, 0.0000 | 0.0050 | 0.0112 | 0.0000 | weak |
| 3.776 | 1 | V1 (F p 43%, Ge s 40% and Ge p 10%) | C7 (Np f 93%) | 0.0020, 0.0148, 0.0012 | 0.0019 | 0.0146 | 0.0012 | weak |
| 3.797 | 1 | V2 (F p 41%, Ge s 39% and Ge p 15%) | C2 (Np f 94%) | 0.0001, 0.0003, 0.0090 | 0.0001 | 0.0003 | 0.0089 | weak |
| 3.881 | 1 | V2 (F p 41%, Ge s 39% and Ge p 15%) | C3 (Np f 94%) | 0.0003, 0.0001, 0.0000 | 0.0003 | 0.0001 | 0.0000 | forbidden |
| 3.892 | 1 | V3 (F p 42%, Ge s 41% and Ge p 12%) | C1 (Np f 95%) | 0.0000, 0.0001, 0.0005 | 0.0000 | 0.0001 | 0.0005 | forbidden |
| 3.947 | 1 | V2 (F p 41%, Ge s 39% and Ge p 15%) | C4 (Np f 93%) | 0.0000, 0.0003, 0.0043 | 0.0000 | 0.0003 | 0.0044 | weak |

The lowest transition, at (0, 0.5, 0), goes from Ge s 42%, F p 41% and Ge p 12% to Np f 95%. It is weak, with f = 0.002 along y. None of the transitions listed is allowed.

#### The spectrum

These are rows of VASP's imaginary part, every 0.1 eV and then every 0.5, on the 3×2×2 mesh, from just under the gap, before any shift.

```
  frequency dependent IMAGINARY DIELECTRIC FUNCTION (independent particle, no local field effects) density-density
     E(ev)      X         Y         Z
    3.100000    0.000001    0.000002    0.000003
    3.200000    0.000128    0.000271    0.000440
    3.300000    0.003419    0.005931    0.011949
    3.400000    0.017547    0.025495    0.060931
    3.500000    0.026042    0.032646    0.097143
    3.600000    0.033560    0.057173    0.109425
    3.700000    0.054070    0.132935    0.133101
    3.800000    0.081481    0.158884    0.135490
    3.900000    0.089832    0.097857    0.116249
    4.000000    0.081142    0.092977    0.155288
    4.100000    0.095246    0.114027    0.210249
    4.200000    0.099141    0.091057    0.236550
    4.300000    0.096517    0.082892    0.245744
    4.400000    0.085944    0.092855    0.247296
    4.500000    0.080698    0.090639    0.228221
    4.600000    0.082070    0.085890    0.220917
    4.700000    0.073720    0.099161    0.206605
    4.800000    0.070649    0.128019    0.204825
    4.900000    0.143826    0.176117    0.199770
    5.000000    0.223540    0.214387    0.169971
    5.100000    0.254652    0.290582    0.179131
    5.200000    0.309852    0.385796    0.213253
    5.300000    0.397400    0.559789    0.229428
    5.400000    0.726603    0.709402    0.339964
    5.500000    1.596510    0.763414    0.550355
    5.600000    1.690174    1.023869    0.527176
    5.700000    1.584905    1.667197    0.553719
    5.800000    1.547581    2.571239    0.711609
    5.900000    1.997206    2.451001    0.784908
    6.000000    2.439516    2.026288    0.791997
    6.100000    2.383710    1.466373    0.887093
    6.200000    2.316858    1.803317    1.335506
    6.300000    2.376612    2.064977    1.853349
    6.400000    2.003443    1.838815    1.661336
    6.500000    1.751457    1.469958    1.689171
    6.600000    1.578038    1.166959    1.886046
    6.700000    1.626939    1.174177    2.028840
    6.800000    1.697861    1.189755    2.441860
    6.900000    1.625143    1.290344    2.931155
    7.000000    1.375715    1.392332    3.245389
    7.100000    1.266124    1.478589    3.062152
    7.200000    1.431666    1.558226    2.585156
    7.300000    1.530840    1.385163    2.038827
    7.400000    1.445989    1.268725    1.721274
    7.500000    1.347335    1.426941    2.016426
    7.600000    1.335423    1.474544    2.218125
    7.700000    1.300950    1.442043    2.112470
    7.800000    1.204838    1.448445    2.038490
    7.900000    1.284495    1.404779    1.979332
    8.000000    1.325368    1.281820    1.906466
    8.100000    1.319089    1.232308    1.836898
    8.200000    1.342839    1.319362    1.826012
    8.300000    1.501560    1.608471    2.099988
    8.400000    1.747408    1.862535    2.430747
    8.500000    1.720528    1.841924    2.367179
    8.600000    1.726622    1.948385    2.431673
    8.700000    1.805357    2.057681    2.525777
    8.800000    1.813373    2.102996    2.391546
    8.900000    1.806648    2.120206    2.150690
    9.000000    1.736635    2.062312    2.127234
    9.100000    1.659319    1.992711    2.158448
    9.200000    1.630402    1.899679    2.096546
    9.300000    1.700518    2.026142    1.985937
    9.400000    1.802191    2.146142    1.909835
    9.500000    1.796003    2.099225    1.852983
    9.600000    1.716890    1.956134    1.923238
    9.700000    1.612785    1.884816    2.025196
    9.800000    1.575036    1.854753    2.051494
    9.900000    1.637500    1.859103    2.085499
   10.000000    1.723924    1.917302    2.203351
   10.100000    1.761041    1.980513    2.289069
   10.200000    1.856500    2.048654    2.337093
   10.300000    1.993941    2.128897    2.330652
   10.400000    1.990908    2.144481    2.196888
   10.500000    2.001786    2.048243    2.125298
   10.600000    2.039066    2.057020    2.155486
   10.700000    2.149473    2.104895    2.300763
   10.800000    2.220821    2.169761    2.307785
   10.900000    2.246869    2.226570    2.213928
   11.000000    2.231190    2.275722    2.211491
   11.100000    2.190283    2.239297    2.199613
   11.200000    2.158814    2.209100    2.053815
   11.300000    2.133312    2.118650    1.985327
   11.400000    2.183409    2.101145    1.971716
   11.500000    2.168265    2.089116    2.020367
   11.600000    2.216188    2.048917    2.012889
   11.700000    2.283743    2.194215    1.997653
   11.800000    2.289304    2.252330    1.939313
   11.900000    2.332888    2.188509    1.882862
   12.000000    2.282758    2.079082    1.861110
   12.100000    2.205297    1.981652    1.797743
   12.200000    2.204677    1.944529    1.731722
   12.300000    2.137851    1.925626    1.673329
   12.400000    2.135654    1.952973    1.707791
   12.500000    2.226846    1.967553    1.700313
   12.600000    2.195219    1.926769    1.648901
   12.700000    2.148901    1.855097    1.682497
   12.800000    2.071733    1.871097    1.727702
   12.900000    1.971586    1.908171    1.688253
   13.000000    1.947869    1.899007    1.578874
   13.100000    1.957083    1.843785    1.495379
   13.200000    1.890394    1.769231    1.536039
   13.300000    1.814884    1.688560    1.571772
   13.500000    1.687716    1.628546    1.474132
   14.000000    1.459628    1.382365    1.398987
   14.500000    1.271100    1.298910    1.327070
   15.000000    1.046021    1.066855    1.168351
   15.500000    0.940038    0.912677    1.017663
   16.000000    0.868068    0.863846    1.052652
   16.500000    0.827198    0.815649    0.888781
   17.000000    0.802539    0.780611    0.842635
   17.500000    0.801711    0.772605    0.899991
   18.000000    0.801439    0.825546    0.872399
   18.500000    0.775348    0.783699    0.830913
   19.000000    0.779347    0.779813    0.866834
   19.500000    0.810328    0.805394    0.809131
   20.000000    0.787819    0.811435    0.776764
   20.500000    0.762579    0.814189    0.771461
   21.000000    0.789645    0.798196    0.742229
   21.500000    0.774638    0.767985    0.731408
   22.000000    0.748589    0.744594    0.729144
   22.500000    0.734263    0.722272    0.677650
   23.000000    0.744059    0.720093    0.682513
   23.500000    0.707068    0.670552    0.689110
   24.000000    0.748229    0.717047    0.722598
   24.500000    1.228740    1.329990    1.030081
```

Every transition under 30 eV was moved up by the 0.036 eV that brings the gap to HSE06's, with its dipole kept, and ε₁ was found again. That takes the mean static permittivity from 2.61 to 2.61, with principal values from 2.57 to 2.65.

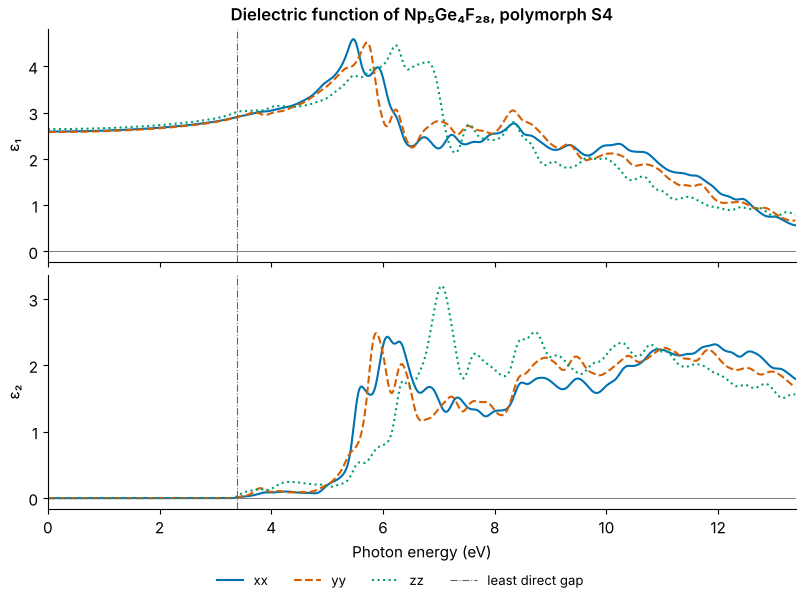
The real (top) and imaginary (bottom) diagonal parts of the dielectric tensor from independent transitions in r²SCAN+rVV10+U, moved up by 0.04 eV to HSE06's gap, smoothed by 0.05 eV.

The table gives the tensor that results, in the axes above, each value as a mean over 0.02 eV. The complex index is n + ik = √ε, the absorption coefficient is α = 4πk/λ, and the reflectance face on is |(√ε − 1)/(√ε + 1)|². In the table n, k and α are those of the mean of the tensor's diagonal, and R is the mean over its three principal polarisations.

| Energy (eV) | ε₁ xx | ε₁ yy | ε₁ zz | ε₁ xy | ε₁ xz | ε₁ yz | ε₂ xx | ε₂ yy | ε₂ zz | ε₂ xy | ε₂ xz | ε₂ yz | n | k | α (1/µm) | R (%) |
| --- | --- | --- | --- | --- | --- | --- | --- | --- | --- | --- | --- | --- | --- | --- | --- | --- |
| 0.0 | 2.59 | 2.58 | 2.64 | 0.01 | -0.02 | 0.00 | 0.00 | 0.00 | 0.00 | 0.00 | 0.00 | 0.00 | 1.614 | 0.000 | 0.00 | 5.5 |
| 0.5 | 2.60 | 2.59 | 2.65 | 0.01 | -0.02 | 0.00 | 0.00 | 0.00 | 0.00 | 0.00 | 0.00 | 0.00 | 1.616 | 0.000 | 0.00 | 5.5 |
| 1.0 | 2.61 | 2.60 | 2.66 | 0.01 | -0.02 | 0.00 | 0.00 | 0.00 | 0.00 | 0.00 | 0.00 | 0.00 | 1.620 | 0.000 | 0.00 | 5.6 |
| 1.5 | 2.64 | 2.62 | 2.69 | 0.01 | -0.02 | 0.00 | 0.00 | 0.00 | 0.00 | 0.00 | 0.00 | 0.00 | 1.628 | 0.000 | 0.00 | 5.7 |
| 2.0 | 2.67 | 2.66 | 2.73 | 0.01 | -0.02 | 0.00 | 0.00 | 0.00 | 0.00 | 0.00 | 0.00 | 0.00 | 1.640 | 0.000 | 0.00 | 5.9 |
| 2.4 | 2.72 | 2.70 | 2.77 | 0.01 | -0.02 | 0.01 | 0.00 | 0.00 | 0.00 | 0.00 | 0.00 | 0.00 | 1.653 | 0.000 | 0.00 | 6.1 |
| 2.5 | 2.73 | 2.72 | 2.79 | 0.01 | -0.02 | 0.01 | 0.00 | 0.00 | 0.00 | 0.00 | 0.00 | 0.00 | 1.657 | 0.000 | 0.00 | 6.1 |
| 2.6 | 2.74 | 2.73 | 2.80 | 0.01 | -0.02 | 0.01 | 0.00 | 0.00 | 0.00 | 0.00 | 0.00 | 0.00 | 1.661 | 0.000 | 0.00 | 6.2 |
| 2.7 | 2.76 | 2.74 | 2.82 | 0.01 | -0.02 | 0.01 | 0.00 | 0.00 | 0.00 | 0.00 | 0.00 | 0.00 | 1.665 | 0.000 | 0.00 | 6.2 |
| 2.8 | 2.77 | 2.76 | 2.84 | 0.01 | -0.02 | 0.01 | 0.00 | 0.00 | 0.00 | 0.00 | 0.00 | 0.00 | 1.670 | 0.000 | 0.00 | 6.3 |
| 2.9 | 2.79 | 2.78 | 2.85 | 0.01 | -0.02 | 0.01 | 0.00 | 0.00 | 0.00 | 0.00 | 0.00 | 0.00 | 1.676 | 0.000 | 0.00 | 6.4 |
| 3.0 | 2.81 | 2.80 | 2.88 | 0.01 | -0.02 | 0.01 | 0.00 | 0.00 | 0.00 | 0.00 | 0.00 | 0.00 | 1.681 | 0.000 | 0.00 | 6.5 |
| 3.1 | 2.83 | 2.82 | 2.90 | 0.01 | -0.02 | 0.01 | 0.00 | 0.00 | 0.00 | 0.00 | 0.00 | 0.00 | 1.688 | 0.000 | 0.00 | 6.6 |
| 3.2 | 2.85 | 2.84 | 2.93 | 0.01 | -0.02 | 0.01 | 0.00 | 0.00 | 0.00 | 0.00 | 0.00 | 0.00 | 1.696 | 0.000 | 0.00 | 6.7 |
| 3.3 | 2.88 | 2.88 | 2.98 | 0.02 | -0.01 | 0.02 | 0.00 | 0.00 | 0.00 | 0.00 | 0.00 | 0.00 | 1.706 | 0.000 | 0.00 | 6.8 |
| 3.4 | 2.91 | 2.91 | 3.03 | 0.02 | -0.01 | 0.02 | 0.01 | 0.02 | 0.04 | 0.00 | 0.01 | 0.01 | 1.717 | 0.007 | 0.24 | 7.0 |
| 3.5 | 2.93 | 2.93 | 3.03 | 0.02 | -0.02 | 0.02 | 0.02 | 0.03 | 0.09 | 0.00 | 0.03 | 0.02 | 1.722 | 0.014 | 0.49 | 7.0 |
| 3.6 | 2.96 | 2.98 | 3.03 | 0.03 | -0.05 | 0.02 | 0.03 | 0.04 | 0.11 | 0.01 | 0.04 | 0.03 | 1.730 | 0.017 | 0.63 | 7.1 |
| 3.7 | 2.99 | 3.02 | 3.05 | 0.02 | -0.07 | -0.01 | 0.05 | 0.10 | 0.12 | 0.02 | 0.00 | 0.04 | 1.738 | 0.026 | 0.98 | 7.3 |
| 3.8 | 3.02 | 2.98 | 3.04 | 0.01 | -0.05 | -0.02 | 0.07 | 0.16 | 0.14 | 0.02 | -0.03 | 0.01 | 1.736 | 0.036 | 1.40 | 7.3 |
| 3.9 | 3.03 | 2.94 | 3.06 | 0.00 | -0.03 | 0.00 | 0.09 | 0.12 | 0.12 | 0.02 | -0.03 | -0.01 | 1.735 | 0.031 | 1.22 | 7.2 |
| 4.0 | 3.04 | 2.99 | 3.12 | -0.01 | -0.02 | 0.02 | 0.08 | 0.09 | 0.14 | 0.01 | -0.02 | 0.01 | 1.747 | 0.029 | 1.18 | 7.4 |
| 4.1 | 3.08 | 3.02 | 3.15 | 0.00 | -0.02 | 0.00 | 0.09 | 0.11 | 0.19 | 0.00 | -0.01 | 0.02 | 1.756 | 0.037 | 1.56 | 7.5 |
| 4.2 | 3.10 | 3.03 | 3.14 | 0.01 | -0.01 | 0.01 | 0.10 | 0.10 | 0.23 | 0.01 | 0.00 | 0.01 | 1.758 | 0.041 | 1.74 | 7.6 |
| 4.3 | 3.12 | 3.08 | 3.13 | 0.00 | -0.02 | 0.02 | 0.10 | 0.08 | 0.25 | 0.01 | 0.02 | 0.02 | 1.764 | 0.041 | 1.77 | 7.7 |
| 4.4 | 3.16 | 3.13 | 3.13 | 0.00 | -0.03 | 0.01 | 0.09 | 0.09 | 0.24 | 0.00 | 0.01 | 0.04 | 1.772 | 0.040 | 1.77 | 7.8 |
| 4.5 | 3.21 | 3.17 | 3.13 | 0.00 | -0.03 | 0.00 | 0.08 | 0.09 | 0.24 | 0.00 | 0.01 | 0.04 | 1.781 | 0.038 | 1.75 | 7.9 |
| 4.6 | 3.27 | 3.23 | 3.15 | 0.00 | -0.04 | -0.02 | 0.08 | 0.09 | 0.22 | 0.00 | 0.03 | 0.04 | 1.795 | 0.036 | 1.68 | 8.1 |
| 4.7 | 3.34 | 3.31 | 3.18 | 0.00 | -0.07 | -0.03 | 0.08 | 0.09 | 0.21 | 0.00 | 0.03 | 0.03 | 1.810 | 0.035 | 1.68 | 8.3 |
| 4.8 | 3.44 | 3.40 | 3.23 | 0.00 | -0.09 | -0.03 | 0.07 | 0.12 | 0.20 | 0.00 | 0.01 | 0.02 | 1.832 | 0.035 | 1.71 | 8.6 |
| 4.9 | 3.58 | 3.49 | 3.26 | 0.01 | -0.09 | -0.03 | 0.11 | 0.16 | 0.21 | 0.00 | -0.02 | 0.01 | 1.856 | 0.043 | 2.11 | 9.0 |
| 5.0 | 3.68 | 3.57 | 3.31 | 0.02 | -0.09 | -0.03 | 0.20 | 0.20 | 0.18 | 0.00 | -0.04 | 0.01 | 1.876 | 0.052 | 2.61 | 9.3 |
| 5.1 | 3.76 | 3.69 | 3.41 | 0.02 | -0.07 | -0.05 | 0.24 | 0.25 | 0.17 | 0.04 | -0.03 | -0.01 | 1.903 | 0.058 | 3.02 | 9.7 |
| 5.2 | 3.90 | 3.80 | 3.50 | -0.03 | -0.09 | -0.02 | 0.28 | 0.35 | 0.20 | 0.07 | -0.02 | -0.05 | 1.933 | 0.072 | 3.79 | 10.2 |
| 5.3 | 4.10 | 3.94 | 3.59 | -0.10 | -0.12 | 0.04 | 0.36 | 0.48 | 0.22 | 0.03 | -0.04 | -0.03 | 1.971 | 0.090 | 4.84 | 10.8 |
| 5.4 | 4.45 | 3.98 | 3.74 | -0.11 | -0.16 | 0.02 | 0.54 | 0.68 | 0.28 | -0.07 | -0.08 | 0.02 | 2.018 | 0.125 | 6.83 | 11.5 |
| 5.5 | 4.68 | 4.04 | 3.83 | -0.10 | -0.13 | -0.02 | 1.29 | 0.74 | 0.49 | -0.08 | -0.21 | -0.03 | 2.055 | 0.205 | 11.40 | 12.3 |
| 5.6 | 4.04 | 4.27 | 3.73 | -0.12 | 0.02 | 0.09 | 1.76 | 0.90 | 0.55 | -0.21 | -0.18 | -0.04 | 2.021 | 0.265 | 15.04 | 12.3 |
| 5.7 | 3.78 | 4.58 | 3.84 | 0.05 | -0.03 | 0.10 | 1.59 | 1.36 | 0.52 | -0.33 | -0.07 | 0.06 | 2.036 | 0.284 | 16.41 | 12.5 |
| 5.8 | 3.81 | 4.33 | 3.96 | 0.27 | -0.16 | 0.03 | 1.52 | 2.35 | 0.65 | -0.22 | -0.16 | 0.13 | 2.041 | 0.370 | 21.74 | 13.2 |
| 5.9 | 4.05 | 3.32 | 3.96 | 0.18 | -0.09 | -0.03 | 1.78 | 2.52 | 0.77 | -0.02 | -0.41 | 0.06 | 1.989 | 0.424 | 25.38 | 13.2 |
| 6.0 | 3.80 | 2.81 | 4.01 | 0.11 | 0.25 | 0.02 | 2.35 | 2.22 | 0.80 | -0.25 | -0.43 | 0.09 | 1.937 | 0.461 | 28.05 | 13.0 |
| 6.1 | 3.21 | 2.64 | 4.18 | 0.53 | 0.41 | -0.08 | 2.47 | 1.63 | 0.84 | -0.25 | -0.18 | 0.11 | 1.880 | 0.438 | 27.06 | 12.1 |
| 6.2 | 3.00 | 3.14 | 4.49 | 0.69 | 0.38 | -0.09 | 2.28 | 1.58 | 1.11 | 0.23 | 0.01 | -0.04 | 1.930 | 0.428 | 26.92 | 12.3 |
| 6.3 | 2.74 | 2.92 | 4.37 | 0.33 | 0.30 | 0.15 | 2.41 | 2.08 | 1.74 | 0.64 | 0.16 | -0.06 | 1.908 | 0.545 | 34.80 | 13.0 |
| 6.4 | 2.32 | 2.45 | 3.90 | -0.09 | 0.17 | 0.19 | 2.16 | 1.94 | 1.75 | 0.47 | 0.23 | 0.26 | 1.786 | 0.546 | 35.41 | 11.7 |
| 6.5 | 2.26 | 2.21 | 3.96 | -0.14 | 0.05 | -0.10 | 1.85 | 1.63 | 1.65 | 0.27 | 0.22 | 0.34 | 1.746 | 0.490 | 32.25 | 10.6 |
| 6.6 | 2.32 | 2.32 | 4.04 | -0.10 | -0.06 | -0.14 | 1.60 | 1.21 | 1.80 | 0.16 | 0.17 | 0.20 | 1.757 | 0.438 | 29.27 | 9.9 |
| 6.7 | 2.48 | 2.58 | 4.05 | -0.07 | -0.08 | -0.16 | 1.58 | 1.16 | 1.97 | 0.15 | 0.04 | 0.29 | 1.797 | 0.437 | 29.65 | 10.3 |
| 6.8 | 2.45 | 2.68 | 4.13 | -0.07 | 0.03 | -0.35 | 1.68 | 1.20 | 2.27 | 0.11 | 0.01 | 0.33 | 1.819 | 0.472 | 32.51 | 10.9 |
| 6.9 | 2.29 | 2.79 | 3.98 | -0.01 | 0.04 | -0.60 | 1.66 | 1.23 | 2.75 | 0.14 | 0.12 | 0.17 | 1.814 | 0.518 | 36.24 | 11.2 |
| 7.0 | 2.20 | 2.82 | 3.49 | -0.05 | -0.13 | -0.66 | 1.47 | 1.36 | 3.19 | 0.24 | 0.13 | -0.18 | 1.776 | 0.565 | 40.09 | 11.3 |
| 7.1 | 2.33 | 2.79 | 2.71 | -0.21 | -0.13 | -0.43 | 1.28 | 1.44 | 3.19 | 0.20 | -0.07 | -0.45 | 1.715 | 0.574 | 41.30 | 10.9 |
| 7.2 | 2.54 | 2.71 | 2.24 | -0.23 | 0.03 | -0.14 | 1.34 | 1.54 | 2.75 | 0.11 | -0.09 | -0.43 | 1.676 | 0.560 | 40.85 | 10.6 |
| 7.3 | 2.48 | 2.51 | 2.08 | -0.25 | 0.05 | -0.08 | 1.54 | 1.49 | 2.25 | 0.04 | 0.02 | -0.25 | 1.628 | 0.540 | 39.97 | 9.7 |
| 7.4 | 2.32 | 2.57 | 2.33 | -0.24 | 0.02 | -0.17 | 1.49 | 1.28 | 1.76 | -0.03 | 0.00 | -0.26 | 1.620 | 0.466 | 34.95 | 8.5 |
| 7.5 | 2.31 | 2.74 | 2.77 | -0.20 | 0.08 | -0.14 | 1.37 | 1.36 | 1.86 | -0.10 | 0.03 | -0.37 | 1.678 | 0.456 | 34.65 | 9.0 |
| 7.6 | 2.37 | 2.68 | 2.71 | -0.17 | 0.04 | -0.02 | 1.33 | 1.47 | 2.18 | -0.13 | 0.11 | -0.40 | 1.682 | 0.494 | 38.05 | 9.6 |
| 7.7 | 2.36 | 2.61 | 2.48 | -0.12 | -0.02 | 0.07 | 1.34 | 1.45 | 2.17 | -0.21 | 0.09 | -0.36 | 1.653 | 0.500 | 39.01 | 9.4 |
| 7.8 | 2.39 | 2.62 | 2.43 | 0.00 | -0.02 | 0.11 | 1.23 | 1.45 | 2.06 | -0.20 | 0.09 | -0.33 | 1.646 | 0.479 | 37.86 | 9.1 |
| 7.9 | 2.53 | 2.55 | 2.41 | 0.04 | -0.04 | 0.20 | 1.25 | 1.44 | 2.01 | -0.16 | 0.10 | -0.29 | 1.650 | 0.474 | 37.97 | 9.2 |
| 8.0 | 2.54 | 2.55 | 2.41 | 0.08 | -0.10 | 0.19 | 1.32 | 1.32 | 1.94 | -0.14 | 0.11 | -0.21 | 1.647 | 0.463 | 37.53 | 9.0 |
| 8.1 | 2.56 | 2.69 | 2.46 | 0.11 | -0.15 | 0.20 | 1.32 | 1.24 | 1.86 | -0.09 | 0.06 | -0.21 | 1.663 | 0.442 | 36.32 | 8.9 |
| 8.2 | 2.64 | 2.88 | 2.59 | 0.11 | -0.16 | 0.25 | 1.33 | 1.27 | 1.82 | -0.06 | 0.00 | -0.14 | 1.700 | 0.433 | 35.97 | 9.2 |
| 8.3 | 2.76 | 3.07 | 2.81 | 0.14 | -0.15 | 0.21 | 1.42 | 1.48 | 1.96 | -0.05 | -0.06 | -0.08 | 1.759 | 0.461 | 38.78 | 10.1 |
| 8.4 | 2.76 | 3.00 | 2.75 | 0.14 | -0.11 | 0.21 | 1.68 | 1.80 | 2.35 | 0.03 | -0.12 | -0.08 | 1.772 | 0.549 | 46.72 | 11.3 |
| 8.5 | 2.54 | 2.81 | 2.45 | 0.10 | 0.00 | 0.23 | 1.76 | 1.86 | 2.39 | 0.03 | -0.11 | -0.02 | 1.715 | 0.584 | 50.33 | 11.1 |
| 8.6 | 2.51 | 2.80 | 2.40 | 0.13 | 0.01 | 0.18 | 1.70 | 1.91 | 2.40 | 0.04 | -0.04 | 0.05 | 1.707 | 0.586 | 51.10 | 11.1 |
| 8.7 | 2.49 | 2.71 | 2.23 | 0.12 | -0.02 | 0.09 | 1.78 | 2.02 | 2.52 | 0.10 | -0.01 | 0.07 | 1.692 | 0.623 | 54.94 | 11.5 |
| 8.8 | 2.38 | 2.59 | 1.95 | 0.07 | -0.06 | 0.01 | 1.81 | 2.09 | 2.46 | 0.13 | -0.03 | -0.01 | 1.650 | 0.642 | 57.27 | 11.4 |
| 8.9 | 2.30 | 2.46 | 1.83 | 0.02 | -0.04 | 0.06 | 1.81 | 2.13 | 2.22 | 0.14 | -0.08 | -0.13 | 1.613 | 0.637 | 57.46 | 10.9 |
| 9.0 | 2.21 | 2.32 | 1.94 | -0.01 | 0.02 | 0.18 | 1.77 | 2.09 | 2.10 | 0.08 | -0.08 | -0.09 | 1.596 | 0.622 | 56.72 | 10.5 |
| 9.1 | 2.19 | 2.24 | 1.93 | 0.03 | 0.03 | 0.14 | 1.69 | 2.03 | 2.16 | 0.06 | -0.03 | -0.01 | 1.582 | 0.620 | 57.18 | 10.3 |
| 9.2 | 2.23 | 2.23 | 1.84 | 0.06 | 0.00 | 0.12 | 1.63 | 1.92 | 2.12 | 0.07 | -0.02 | -0.05 | 1.569 | 0.602 | 56.11 | 10.0 |
| 9.3 | 2.30 | 2.35 | 1.80 | 0.08 | 0.02 | 0.17 | 1.66 | 1.96 | 2.03 | 0.14 | -0.05 | -0.05 | 1.582 | 0.595 | 56.07 | 10.0 |
| 9.4 | 2.29 | 2.27 | 1.83 | 0.02 | 0.05 | 0.18 | 1.77 | 2.12 | 1.94 | 0.22 | -0.01 | -0.01 | 1.584 | 0.614 | 58.53 | 10.3 |
| 9.5 | 2.17 | 2.07 | 1.88 | -0.10 | 0.02 | 0.17 | 1.81 | 2.14 | 1.87 | 0.21 | 0.02 | 0.01 | 1.558 | 0.623 | 59.95 | 10.2 |
| 9.6 | 2.08 | 1.96 | 2.01 | -0.13 | 0.01 | 0.20 | 1.75 | 2.00 | 1.87 | 0.13 | 0.00 | 0.02 | 1.545 | 0.607 | 59.05 | 9.8 |
| 9.7 | 2.07 | 1.99 | 2.04 | -0.13 | 0.03 | 0.19 | 1.65 | 1.90 | 2.00 | 0.09 | 0.03 | 0.10 | 1.546 | 0.598 | 58.75 | 9.6 |
| 9.8 | 2.15 | 2.01 | 1.99 | -0.11 | 0.00 | 0.14 | 1.57 | 1.87 | 2.05 | 0.05 | 0.04 | 0.12 | 1.549 | 0.591 | 58.67 | 9.6 |
| 9.9 | 2.26 | 2.07 | 2.00 | -0.10 | 0.00 | 0.10 | 1.60 | 1.84 | 2.06 | 0.05 | 0.04 | 0.14 | 1.567 | 0.585 | 58.68 | 9.6 |
| 10.0 | 2.30 | 2.12 | 2.02 | -0.09 | -0.01 | 0.04 | 1.70 | 1.90 | 2.16 | 0.05 | 0.07 | 0.13 | 1.585 | 0.606 | 61.41 | 10.1 |
| 10.1 | 2.29 | 2.12 | 1.93 | -0.10 | -0.04 | 0.01 | 1.75 | 1.95 | 2.27 | 0.05 | 0.06 | 0.08 | 1.584 | 0.628 | 64.24 | 10.5 |
| 10.2 | 2.34 | 2.10 | 1.83 | -0.11 | -0.06 | 0.02 | 1.82 | 2.03 | 2.32 | 0.03 | 0.07 | 0.04 | 1.584 | 0.649 | 67.09 | 10.9 |
| 10.3 | 2.30 | 2.06 | 1.68 | -0.09 | -0.08 | 0.03 | 1.96 | 2.09 | 2.36 | 0.03 | 0.06 | 0.01 | 1.573 | 0.679 | 70.92 | 11.3 |
| 10.4 | 2.18 | 1.94 | 1.53 | -0.10 | -0.10 | 0.07 | 2.00 | 2.17 | 2.25 | 0.05 | 0.06 | -0.01 | 1.538 | 0.695 | 73.23 | 11.3 |
| 10.5 | 2.16 | 1.84 | 1.55 | -0.14 | -0.15 | 0.13 | 1.99 | 2.08 | 2.14 | 0.03 | 0.05 | 0.00 | 1.520 | 0.680 | 72.40 | 11.0 |
| 10.6 | 2.15 | 1.87 | 1.61 | -0.12 | -0.20 | 0.15 | 2.02 | 2.04 | 2.13 | 0.00 | -0.02 | 0.08 | 1.528 | 0.676 | 72.60 | 10.9 |
| 10.7 | 2.15 | 1.88 | 1.63 | -0.13 | -0.17 | 0.08 | 2.10 | 2.08 | 2.25 | 0.00 | -0.11 | 0.12 | 1.540 | 0.696 | 75.43 | 11.3 |
| 10.8 | 2.06 | 1.87 | 1.46 | -0.14 | -0.10 | 0.05 | 2.21 | 2.15 | 2.34 | -0.03 | -0.12 | 0.09 | 1.526 | 0.731 | 80.03 | 11.8 |
| 10.9 | 1.94 | 1.80 | 1.32 | -0.13 | -0.09 | 0.04 | 2.24 | 2.21 | 2.24 | -0.05 | -0.11 | 0.05 | 1.498 | 0.744 | 82.24 | 11.9 |
| 11.0 | 1.84 | 1.71 | 1.32 | -0.11 | -0.07 | 0.08 | 2.24 | 2.27 | 2.20 | -0.08 | -0.14 | 0.02 | 1.481 | 0.755 | 84.14 | 12.0 |
| 11.1 | 1.75 | 1.58 | 1.22 | -0.09 | -0.01 | 0.14 | 2.21 | 2.25 | 2.22 | -0.07 | -0.14 | 0.06 | 1.451 | 0.767 | 86.33 | 12.1 |
| 11.2 | 1.72 | 1.51 | 1.11 | -0.07 | 0.02 | 0.11 | 2.17 | 2.22 | 2.10 | -0.08 | -0.09 | 0.11 | 1.422 | 0.759 | 86.21 | 11.8 |
| 11.3 | 1.70 | 1.42 | 1.14 | -0.06 | -0.01 | 0.11 | 2.14 | 2.16 | 2.00 | -0.06 | -0.04 | 0.12 | 1.406 | 0.747 | 85.56 | 11.5 |
| 11.4 | 1.69 | 1.44 | 1.17 | -0.06 | -0.07 | 0.09 | 2.17 | 2.09 | 1.97 | -0.06 | -0.06 | 0.16 | 1.406 | 0.738 | 85.23 | 11.3 |
| 11.5 | 1.64 | 1.41 | 1.19 | -0.05 | -0.07 | 0.04 | 2.17 | 2.10 | 2.00 | -0.05 | -0.13 | 0.16 | 1.403 | 0.745 | 86.89 | 11.4 |
| 11.6 | 1.65 | 1.42 | 1.13 | -0.07 | -0.02 | 0.04 | 2.19 | 2.05 | 2.02 | -0.05 | -0.15 | 0.13 | 1.398 | 0.746 | 87.69 | 11.4 |
| 11.7 | 1.59 | 1.47 | 1.06 | -0.08 | 0.02 | 0.03 | 2.27 | 2.14 | 2.01 | -0.07 | -0.16 | 0.16 | 1.400 | 0.765 | 90.69 | 11.8 |
| 11.8 | 1.49 | 1.33 | 0.99 | -0.08 | 0.06 | 0.01 | 2.29 | 2.25 | 1.97 | -0.10 | -0.12 | 0.15 | 1.376 | 0.788 | 94.22 | 12.2 |
| 11.9 | 1.42 | 1.17 | 0.97 | -0.06 | 0.06 | 0.01 | 2.31 | 2.21 | 1.89 | -0.11 | -0.10 | 0.16 | 1.348 | 0.794 | 95.79 | 12.3 |
| 12.0 | 1.28 | 1.07 | 0.95 | -0.04 | 0.07 | -0.04 | 2.31 | 2.12 | 1.87 | -0.13 | -0.09 | 0.17 | 1.318 | 0.797 | 96.92 | 12.2 |
| 12.1 | 1.21 | 1.04 | 0.91 | 0.01 | 0.08 | -0.07 | 2.22 | 2.02 | 1.82 | -0.12 | -0.07 | 0.14 | 1.291 | 0.782 | 95.96 | 11.9 |
| 12.2 | 1.19 | 1.06 | 0.89 | 0.00 | 0.08 | -0.07 | 2.21 | 1.96 | 1.76 | -0.07 | -0.03 | 0.11 | 1.281 | 0.771 | 95.36 | 11.6 |
| 12.3 | 1.11 | 1.06 | 0.91 | -0.02 | 0.06 | -0.05 | 2.17 | 1.93 | 1.68 | -0.09 | -0.02 | 0.10 | 1.267 | 0.760 | 94.80 | 11.3 |
| 12.4 | 1.14 | 1.08 | 0.97 | -0.02 | 0.03 | -0.07 | 2.11 | 1.94 | 1.69 | -0.12 | -0.01 | 0.09 | 1.275 | 0.750 | 94.26 | 11.1 |
| 12.5 | 1.12 | 1.03 | 0.93 | 0.02 | 0.03 | -0.04 | 2.20 | 1.96 | 1.72 | -0.13 | -0.04 | 0.05 | 1.273 | 0.770 | 97.59 | 11.6 |
| 12.6 | 0.99 | 0.96 | 0.91 | 0.06 | 0.03 | -0.01 | 2.21 | 1.95 | 1.66 | -0.11 | -0.02 | 0.09 | 1.248 | 0.777 | 99.27 | 11.7 |
| 12.7 | 0.89 | 0.92 | 0.96 | 0.06 | 0.01 | -0.03 | 2.17 | 1.87 | 1.66 | -0.08 | -0.03 | 0.12 | 1.232 | 0.772 | 99.37 | 11.6 |
| 12.8 | 0.79 | 0.95 | 0.92 | 0.04 | 0.00 | -0.08 | 2.11 | 1.86 | 1.72 | -0.07 | -0.04 | 0.13 | 1.221 | 0.776 | 100.65 | 11.8 |
| 12.9 | 0.75 | 0.93 | 0.82 | 0.06 | 0.01 | -0.10 | 2.00 | 1.90 | 1.72 | -0.10 | -0.06 | 0.08 | 1.201 | 0.781 | 102.13 | 11.9 |
| 13.0 | 0.76 | 0.83 | 0.75 | 0.09 | 0.02 | -0.06 | 1.95 | 1.91 | 1.62 | -0.05 | -0.07 | 0.06 | 1.176 | 0.776 | 102.30 | 11.9 |
| 13.1 | 0.73 | 0.75 | 0.78 | 0.05 | 0.06 | -0.05 | 1.96 | 1.86 | 1.51 | -0.03 | -0.09 | 0.10 | 1.159 | 0.768 | 101.96 | 11.7 |
| 13.2 | 0.65 | 0.70 | 0.86 | 0.05 | 0.09 | -0.11 | 1.91 | 1.80 | 1.51 | -0.05 | -0.05 | 0.11 | 1.145 | 0.759 | 101.59 | 11.6 |
| 13.3 | 0.59 | 0.66 | 0.84 | 0.04 | 0.07 | -0.14 | 1.85 | 1.72 | 1.57 | -0.05 | -0.03 | 0.06 | 1.129 | 0.760 | 102.39 | 11.7 |
| 13.5 | 0.56 | 0.68 | 0.74 | 0.11 | 0.11 | -0.10 | 1.70 | 1.64 | 1.49 | -0.07 | 0.03 | 0.01 | 1.096 | 0.735 | 100.62 | 11.2 |
| 14.0 | 0.46 | 0.58 | 0.81 | 0.07 | 0.03 | -0.10 | 1.51 | 1.41 | 1.39 | 0.04 | 0.00 | 0.01 | 1.043 | 0.687 | 97.48 | 10.4 |
| 14.5 | 0.54 | 0.64 | 0.72 | 0.00 | 0.01 | -0.05 | 1.29 | 1.29 | 1.34 | 0.03 | -0.02 | -0.07 | 1.022 | 0.640 | 94.00 | 9.2 |
| 15.0 | 0.54 | 0.56 | 0.62 | 0.03 | -0.01 | 0.00 | 1.07 | 1.07 | 1.21 | 0.04 | 0.03 | -0.03 | 0.955 | 0.585 | 88.91 | 8.3 |
| 15.5 | 0.59 | 0.57 | 0.75 | -0.02 | 0.00 | 0.01 | 0.96 | 0.94 | 1.02 | 0.04 | -0.02 | 0.04 | 0.949 | 0.513 | 80.58 | 6.6 |
| 16.0 | 0.72 | 0.72 | 0.75 | -0.01 | 0.00 | -0.02 | 0.88 | 0.87 | 1.05 | -0.01 | -0.05 | -0.02 | 0.979 | 0.477 | 77.31 | 5.5 |
| 16.5 | 0.77 | 0.80 | 0.73 | 0.01 | 0.03 | -0.01 | 0.83 | 0.81 | 0.90 | -0.01 | -0.02 | 0.00 | 0.977 | 0.433 | 72.50 | 4.6 |
| 17.0 | 0.85 | 0.83 | 0.79 | 0.00 | 0.04 | -0.02 | 0.80 | 0.79 | 0.85 | 0.00 | 0.00 | -0.02 | 0.994 | 0.409 | 70.54 | 4.1 |
| 17.5 | 0.87 | 0.86 | 0.87 | 0.01 | 0.02 | -0.01 | 0.81 | 0.78 | 0.89 | -0.01 | -0.03 | 0.00 | 1.015 | 0.407 | 72.19 | 3.9 |
| 18.0 | 0.87 | 0.90 | 0.83 | 0.01 | 0.00 | -0.02 | 0.81 | 0.84 | 0.88 | 0.01 | -0.01 | -0.01 | 1.018 | 0.413 | 75.38 | 4.0 |
| 18.5 | 0.94 | 0.92 | 0.85 | -0.02 | 0.00 | 0.00 | 0.77 | 0.78 | 0.83 | 0.01 | 0.00 | -0.04 | 1.026 | 0.388 | 72.66 | 3.6 |
| 19.0 | 0.93 | 0.94 | 0.79 | -0.02 | 0.04 | -0.01 | 0.78 | 0.78 | 0.88 | -0.01 | -0.03 | -0.01 | 1.022 | 0.396 | 76.34 | 3.8 |
| 19.5 | 0.94 | 0.95 | 0.82 | -0.01 | 0.06 | 0.00 | 0.80 | 0.81 | 0.81 | 0.00 | -0.02 | 0.00 | 1.029 | 0.392 | 77.41 | 3.7 |
| 20.0 | 0.89 | 0.93 | 0.81 | -0.01 | 0.04 | 0.00 | 0.79 | 0.82 | 0.78 | -0.01 | 0.01 | -0.01 | 1.016 | 0.392 | 79.54 | 3.7 |
| 20.5 | 0.91 | 0.90 | 0.86 | 0.02 | 0.03 | 0.00 | 0.76 | 0.82 | 0.77 | -0.01 | 0.01 | -0.02 | 1.020 | 0.384 | 79.72 | 3.5 |
| 21.0 | 0.90 | 0.90 | 0.84 | 0.00 | -0.01 | 0.02 | 0.80 | 0.80 | 0.75 | 0.01 | 0.01 | 0.01 | 1.015 | 0.385 | 82.00 | 3.5 |
| 21.5 | 0.93 | 0.94 | 0.84 | 0.00 | 0.06 | 0.00 | 0.77 | 0.75 | 0.74 | 0.00 | -0.04 | 0.00 | 1.019 | 0.372 | 80.98 | 3.3 |
| 22.0 | 0.94 | 0.93 | 0.85 | 0.00 | 0.03 | -0.02 | 0.75 | 0.74 | 0.73 | -0.03 | -0.01 | 0.00 | 1.018 | 0.363 | 80.96 | 3.2 |
| 22.5 | 0.98 | 0.93 | 0.91 | 0.00 | 0.05 | -0.02 | 0.73 | 0.73 | 0.68 | -0.02 | 0.01 | 0.00 | 1.029 | 0.346 | 78.82 | 2.9 |
| 23.0 | 0.99 | 0.99 | 0.93 | 0.01 | 0.07 | -0.03 | 0.74 | 0.71 | 0.68 | -0.01 | 0.02 | 0.01 | 1.044 | 0.341 | 79.39 | 2.8 |
| 23.5 | 1.03 | 1.06 | 1.01 | 0.02 | 0.05 | -0.02 | 0.71 | 0.67 | 0.69 | -0.02 | 0.04 | 0.00 | 1.066 | 0.323 | 77.03 | 2.5 |
| 24.0 | 1.20 | 1.29 | 1.18 | 0.02 | 0.08 | -0.06 | 0.74 | 0.71 | 0.71 | 0.00 | 0.06 | -0.01 | 1.150 | 0.312 | 75.90 | 2.6 |
| 24.5 | 1.34 | 1.47 | 1.23 | 0.16 | 0.05 | -0.03 | 1.21 | 1.28 | 1.02 | 0.02 | 0.14 | -0.02 | 1.251 | 0.467 | 116.07 | 5.4 |
| 25.0 | 0.71 | 0.64 | 1.16 | 0.01 | 0.01 | -0.04 | 1.38 | 1.47 | 1.36 | 0.08 | 0.27 | -0.14 | 1.111 | 0.632 | 160.03 | 8.5 |

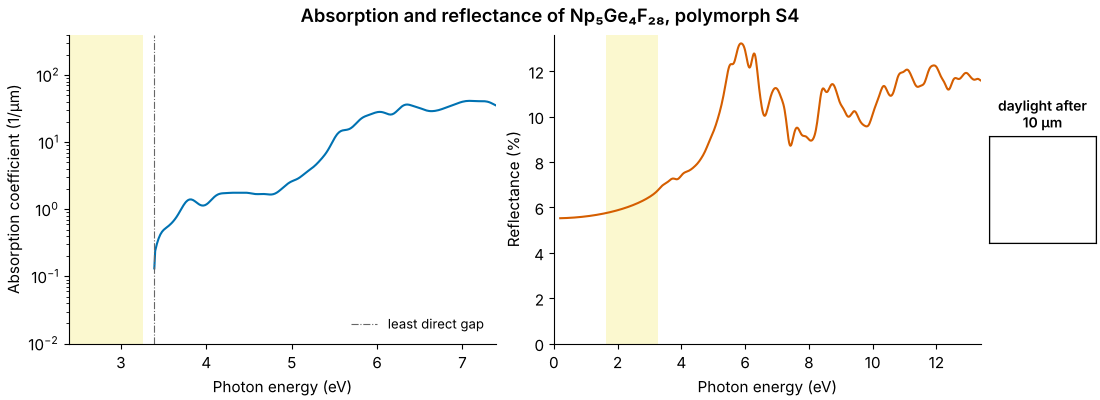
The absorption coefficient of the mean permittivity (left), and the reflectance face on as a mean over polarisations, smoothed by 0.05 eV (middle), moved up by 0.04 eV to HSE06's gap. Yellow marks the visible range. The square is the colour of daylight after 10 µm of the crystal, with no loss to reflection.

Daylight that has passed 10 µm of the crystal has the CIELAB coordinates L* 100, a* 0, b* 0, which is colourless. With no shift it has L* 100, a* 0, b* 0, which is colourless. Daylight and the eye are the CIE's standards, D65 and the observer of 1931. Excitons, which are left out, absorb below the gap, and so could colour it.

These are the most prominent peaks of the mean ε₂ between bands below 13 eV, after smoothing by 0.1 eV. The shares are those of the transitions within 0.25 eV of each, by the shells on which they start and end.

| Energy (eV) | ε₂ | Largest shares |
| --- | --- | --- |
| 6.34 | 1.91 | F p → Np f 32%, Ge s → Np f 12% and F p → Ge p 8% |
| 7.04 | 1.95 | F p → Np f 22%, F p → Np d 12% and F p → Ge p 11% |
| 8.78 | 2.09 | F p → Np f 31%, F p → Np d 19% and F p → Ge p 12% |
| 10.96 | 2.23 | F p → Np d 39%, F p → Ge p 15% and F p → F p 12% |

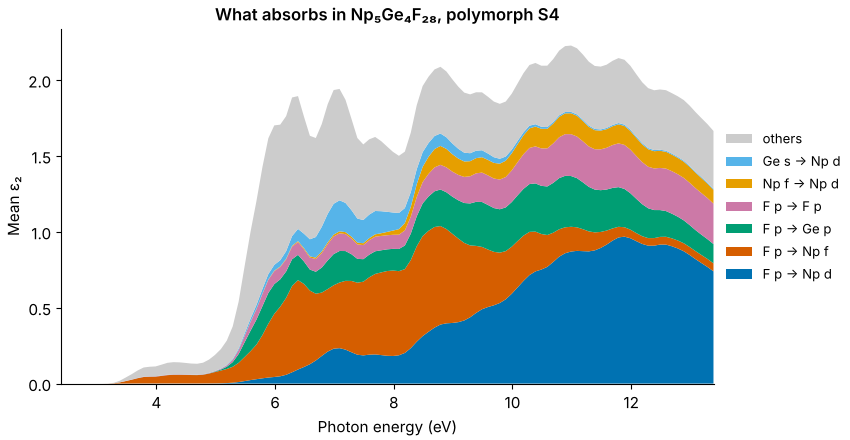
The mean ε₂, moved up by 0.04 eV to HSE06's gap, smoothed by 0.1 eV and split by the shells on which its transitions start and end. The shares are those at the coarser mesh's points, by the states' weights in the atoms' spheres.

#### Energy loss and films

A fast electron loses energy in proportion to −Im(1/ε), which peaks at a plasmon, where ε₁ passes through zero. A peak at which ε₁ stays far from zero comes from transitions between bands, and the main plasmon can lie above the range shown. Local fields, which are left out, move such peaks, and transitions above 30 eV count here only by their static part.

A free-standing film of thickness d passes the share |(1 − r²) e^(iδ) / (1 − r² e^(2iδ))|² of the light, with r = (√ε − 1)/(√ε + 1) and δ = 2π √ε d/λ. The table gives it in %, for the mean permittivity.

| Wavelength (nm) | 50 nm | 200 nm | 1000 nm |
| --- | --- | --- | --- |
| 193 | 15.9 | 0.1 | 0.0 |
| 248 | 73.2 | 54.5 | 6.1 |
| 355 | 73.9 | 88.8 | 52.1 |
| 405 | 78.3 | 81.6 | 82.3 |
| 486 | 82.3 | 81.2 | 93.0 |
| 589 | 86.4 | 96.7 | 79.9 |
| 656 | 88.4 | 100.0 | 100.0 |
| 1064 | 94.9 | 81.7 | 99.4 |
| 1550 | 97.5 | 81.1 | 98.2 |
| 2500 | 99.0 | 88.4 | 86.4 |

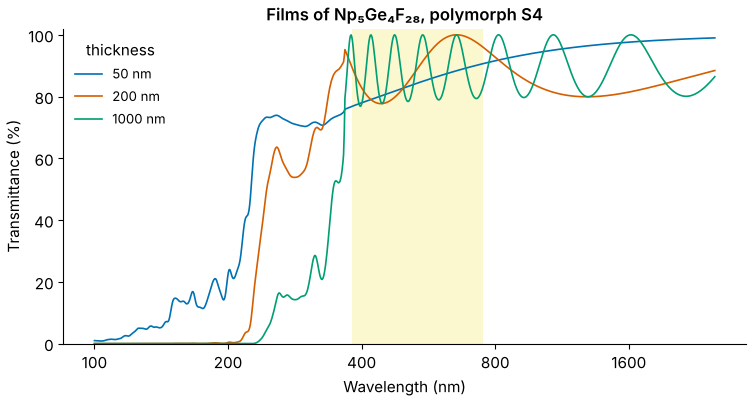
The transmittance of free-standing films of fine grains, with their interference fringes, moved up by 0.04 eV to HSE06's gap. Yellow marks the visible range.

#### Refractive index

Under the gap the principal indices are the roots of the tensor's eigenvalues, and the birefringence is the greatest less the least. The lattice's part, which lowers the index in the infrared, is left out.

| Wavelength (nm) | Least | Middle | Greatest | Mean | Birefringence |
| --- | --- | --- | --- | --- | --- |
| 405 | 1.672 | 1.682 | 1.702 | 1.685 | 0.029 |
| 486 | 1.647 | 1.655 | 1.674 | 1.659 | 0.026 |
| 589 | 1.632 | 1.639 | 1.657 | 1.643 | 0.025 |
| 656 | 1.626 | 1.633 | 1.651 | 1.637 | 0.024 |
| 1064 | 1.612 | 1.619 | 1.636 | 1.622 | 0.024 |
| 1550 | 1.608 | 1.614 | 1.631 | 1.618 | 0.023 |
| 2500 | 1.606 | 1.612 | 1.629 | 1.615 | 0.023 |
| 5000 | 1.605 | 1.611 | 1.628 | 1.614 | 0.023 |

The Abbe number is (n₅₈₉ − 1)/(n₄₈₆ − n₆₅₆) = 0.6428/0.02195 = 29. Infrared phonons and excitons, which are missing, would both lower it.

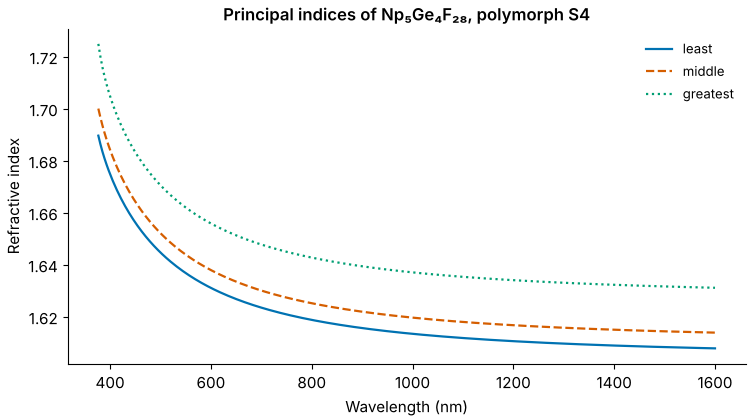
The three principal refractive indices where the crystal doesn't absorb by direct transitions, moved up by 0.04 eV to HSE06's gap. The lattice's part is left out.

Up to 2.54 eV the mean permittivity fits Sellmeier's form n² = 1.8344 + 0.7709 λ²/(λ² − 0.03759), with λ in µm, and misses by 5.9e-05 as a root mean square. From it come the group index, n − λ dn/dλ, and the dispersion of the group velocity, λ³/(2πc²) d²n/dλ². The lattice's part, which turns the dispersion negative in the infrared, is left out.

| Wavelength (nm) | Index | Group index | Dispersion (fs²/mm) |
| --- | --- | --- | --- |
| 589 | 1.643 | 1.707 | 230 |
| 656 | 1.637 | 1.686 | 192 |
| 1064 | 1.622 | 1.639 | 99 |
| 1550 | 1.618 | 1.626 | 65 |
| 2500 | 1.616 | 1.618 | 39 |

#### As a solar absorber

A film of thickness d with a mirror behind it absorbs the share 1 − exp(−2αd) of each energy in the standard spectrum AM1.5G (ASTM G173, 1000 W/m²), which gives its short-circuit current J. Its dark current is taken as the emission of a perfect absorber with its gap of 3.3849 eV, without spin–orbit coupling, at 300 K: J₀ = 2πq (kT)³ (x² + 2x + 2) exp(−x)/(h³c²) = 6.52e-51 mA/cm², with q the electron's charge and x the gap over kT. So a weak edge lowers the current, and isn't allowed to raise the open-circuit voltage, V = kT ln(J/J₀ + 1)/q. The efficiency is the greatest power on the diode's curve, J × V × the fill factor, over the sunlight's. All the sunlight above the gap would give 0.6 mA/cm² and 1.8%, which is Shockley and Queisser's limit. Defects, reflection and transport are left out.

| Thickness (nm) | J (mA/cm²) | Share of the light above the gap (%) | V (V) | Fill factor | Efficiency (%) |
| --- | --- | --- | --- | --- | --- |
| 50 | 0.04 | 7 | 2.907 | 0.949 | 0.1 |
| 100 | 0.08 | 13 | 2.923 | 0.950 | 0.2 |
| 200 | 0.15 | 24 | 2.939 | 0.950 | 0.4 |
| 500 | 0.30 | 48 | 2.957 | 0.950 | 0.9 |
| 1000 | 0.44 | 70 | 2.966 | 0.950 | 1.2 |
| 2000 | 0.55 | 87 | 2.972 | 0.950 | 1.6 |
| 5000 | 0.61 | 96 | 2.975 | 0.950 | 1.7 |

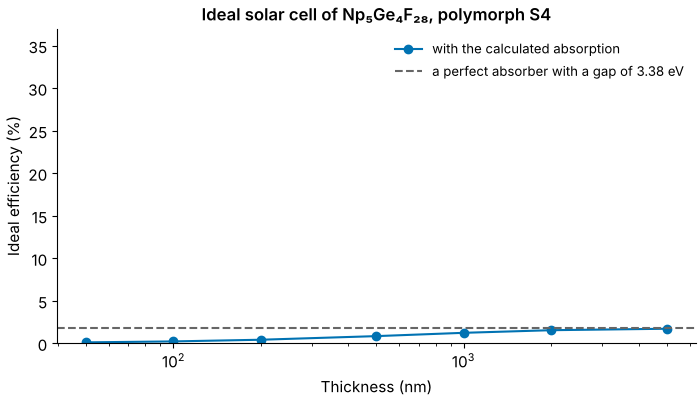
An ideal solar cell's efficiency against the film's thickness, with two passes of the light and a perfect absorber's dark current.

#### Error bars

Each value was found again from the coarser mesh's spectrum, and its error bar is the size of the change. That covers the sampling of the Brillouin zone alone. The last column has each value with r²SCAN+rVV10+U's own gap. Neither covers excitons, local fields or the lattice's motion.

|  | Finer mesh | Coarser mesh | ± | With no shift |
| --- | --- | --- | --- | --- |
| Mean electronic permittivity after the shift | 2.605 | 2.614 | 0.009 | 2.611 |
| Least principal permittivity | 2.574 | 2.588 | 0.014 | 2.579 |
| Greatest principal permittivity | 2.649 | 2.638 | 0.010 | 2.656 |
| Mean index at 589 nm | 1.6428 | 1.6458 | 0.0030 | 1.6451 |
| Birefringence at 589 nm without local fields | 0.0249 | 0.0166 | 0.0083 | 0.0250 |
| Abbe number | 29.3 | 29.1 | 0.2 | 28.8 |
| Energy at which absorption first reaches 1 per µm (eV) | 3.705 | 3.716 | 0.011 | 3.670 |
| Absorption 0.5 eV above the least direct gap (1/µm) | 1.25 | 1.19 | 0.06 | 1.24 |
| Absorption 1 eV above the least direct gap (1/µm) | 1.76 | 1.42 | 0.34 | 1.75 |
| Ideal solar efficiency of a 500 nm film (%) | 0.85 | 0.81 | 0.04 | 0.96 |
| Ideal solar efficiency of a 2 µm film (%) | 1.55 | 1.49 | 0.06 | 1.74 |
| Solar limit of a perfect absorber with the same gap (%) | 1.79 | 1.79 | 0.00 | 2.00 |
| Reflectance at 589 nm (%) | 5.92 | 5.96 | 0.04 | 5.95 |

#### Limits

HSE06's gap rests on a 1×1×1 mesh alone and has no error bar, because on the other mesh the electrons didn't settle.

The filling of the f shell comes from one start, and other fillings weren't searched here.

The shift rests on HSE06. Another hybrid can give another gap, which the error bars don't cover.

Local fields differ between the axes, so they can change the birefringence by far more than its error bar here. A self-consistent response to a field includes them, and this spectrum doesn't.

Gaussians at a few k-points give the absorption just above the edge as separate bumps, and what they spill under the least direct gap is cut from ε₂ but kept in ε₁. So the onset and any thin film's efficiency are rough.

Transitions within an open shell (d–d or f–f), which are weak but can set a crystal's colour, aren't described by independent electrons. Nor are the multiplets and the pull of a hole left in such a shell, so an edge that starts on one is rough.



Further known sources of error: the limited number of empty bands.

## The gap against temperature of Np5Ge4F28 in polymorph S4

Structure: F3-1 (P1), 37 atoms, which stands for 89% of the polymorph's weight at 300 K; these results are for that ordering alone
Spins: parallel (Np↑, Np↑, Np↑, Np↑, Np↑), held fully ordered at every temperature; U − J: Np 5.3 eV, from the calculation of the Hubbard U

Atoms move even at 0 K, and that moves the band edges. The shift is found here by freezing the motion. In a supercell every phonon is given its root mean square amplitude at a temperature, with a random sign, and DFT gives the levels of that one arrangement. Each pattern of signs is calculated forward and reversed, which cancels every term that is odd in the displacements, and several patterns show how much is left of the cross terms between modes. The same signs serve at every temperature. Freezing the atoms is sound between levels that lie far more than a phonon's energy apart, and is rough for closer ones.

The levels are from VASP with r²SCAN+rVV10+U at a cutoff of 500 eV. The density is summed at the one wave vector (¼, ¼, ¼) of the supercell, which can split degenerate levels a little, and the wave vectors of the band edges are added with no weight. The weighted point alone sets the Fermi level, so the occupations that VASP prints at the others mean nothing, and the edges are found by counting bands. Only differences from the same supercell at rest are used. A single edge's shift is measured from the cell's mean electrostatic potential, and only the gap's is free of that reference.

### The magnetic state

The crystal's own cell was first run in r²SCAN+rVV10+U with its moment free, at 600 eV and on a 3×3×3 mesh. VASP's last line, and its levels at the edges, were:

```
   1 F= -.66463214E+03 E0= -.66463214E+03  d E =-.334749E-14  mag=    15.0000
 spin component 2
 k-point     3 :       0.0000    0.3333    0.0000
  band No.  band energies     occupation
    155       0.7833      1.00000
    156       1.2267      1.00000
    157       5.6644      0.00000
    158       5.7481      0.00000
 spin component 1
 k-point     1 :       0.0000    0.0000    0.0000
  band No.  band energies     occupation
    170       0.8606      1.00000
    171       1.1657      1.00000
    172       4.6096      0.00000
    173       4.6798      0.00000
```

The moments within the atoms' spheres, in μB, are +2.46 on Np, +2.46 on Np, +2.46 on Np, +2.45 on Np and +2.45 on Np, and the gap is 3.383 eV. Every supercell is held at this cell's net moment, 15 μB for each cell in it, and takes these edges' wave vectors. The supercells' energies can't be compared with this one, as their cutoff and wave vectors differ.

### The supercells and their phonons

A displaced supercell samples only the phonons whose waves fit it, so it should be wide in every direction. Among the multiples of the cell of its size, the roundest was taken, and a smaller one to show how much the size matters.

| Supercell | Atoms | Rows, in the cell's vectors | Lengths (Å) | Volume (Å³) |
| --- | --- | --- | --- | --- |
| Main | 74 | −1 −1 0; 1 0 1; 0 1 1 | 10.54, 11.46, 12.07 | 1167 |
| Small | 37 | 0 0 1; 1 0 0; 0 1 0 | 8.31, 8.41, 8.60 | 584 |

The phonons come from PET-MAD, a potential learned from r²SCAN, which is the one meant here unless another is named, by displacements of 0.02 Å at DFT's lattice. Its atoms were first relaxed, and moved by at most 0.378 Å. The modes are then laid on DFT's own positions. All of that took 148 s of wall time on 16 virtual x86-64 CPUs (AMD EPYC), loading included. The main supercell has 219 modes besides the translations, all real. Their frequencies in THz are:

```
0.45 0.71 0.81 0.84 0.99 1.00 1.02 1.09 1.29 1.45 1.48 1.51 1.54 1.61 1.63 1.67
1.70 1.73 1.80 1.87 1.93 2.01 2.08 2.13 2.26 2.27 2.32 2.39 2.45 2.45 2.52 2.57
2.60 2.67 2.68 2.70 2.75 2.84 2.87 2.91 2.97 2.98 3.04 3.07 3.13 3.20 3.25 3.29
3.34 3.40 3.42 3.46 3.47 3.54 3.55 3.61 3.62 3.67 3.70 3.76 3.82 3.85 3.88 3.96
3.99 4.02 4.03 4.10 4.11 4.12 4.21 4.23 4.31 4.33 4.37 4.40 4.44 4.49 4.51 4.61
4.63 4.64 4.76 4.88 4.91 4.93 4.97 5.04 5.08 5.09 5.13 5.20 5.22 5.28 5.33 5.37
5.45 5.46 5.51 5.51 5.59 5.62 5.68 5.71 5.75 5.82 5.86 5.87 5.88 6.03 6.07 6.11
6.18 6.24 6.31 6.37 6.41 6.42 6.53 6.58 6.62 6.65 6.71 6.72 6.83 6.88 6.89 7.01
7.08 7.15 7.19 7.22 7.30 7.41 7.44 7.49 7.55 7.56 7.61 7.69 7.70 7.73 7.79 7.93
7.98 8.00 8.25 8.42 8.49 8.51 8.58 8.60 8.68 8.70 8.80 8.82 8.86 8.96 8.97 8.98
8.99 9.08 9.15 9.16 9.22 9.23 9.42 9.46 9.51 9.61 9.70 9.86 9.94 9.98 10.00 10.08
10.36 10.41 10.52 10.53 10.73 10.86 11.03 11.15 11.16 11.27 11.53 11.54 11.63 11.71 11.78 12.29
12.36 12.71 12.72 12.80 13.36 13.47 13.68 13.94 14.04 14.18 14.45 14.66 14.96 15.30 15.32 15.36
15.48 15.73 15.89 15.96 16.16 16.30 16.34 16.41 16.61 17.25 17.35
```

A mode of angular frequency ω has the mean square amplitude σ² = (ħ/2ω) coth(ħω/2kT), in coordinates weighted by the square root of the mass. Summed over the modes, that gives each element's root mean square displacement along one axis, in pm:

| T (K) | F | Ge | Np |
| --- | --- | --- | --- |
| 0 | 7.2 | 4.8 | 3.0 |
| 75 | 9.2 | 7.0 | 4.9 |
| 150 | 11.8 | 9.4 | 6.7 |
| 300 | 16.1 | 13.1 | 9.4 |
| 600 | 22.5 | 18.4 | 13.2 |

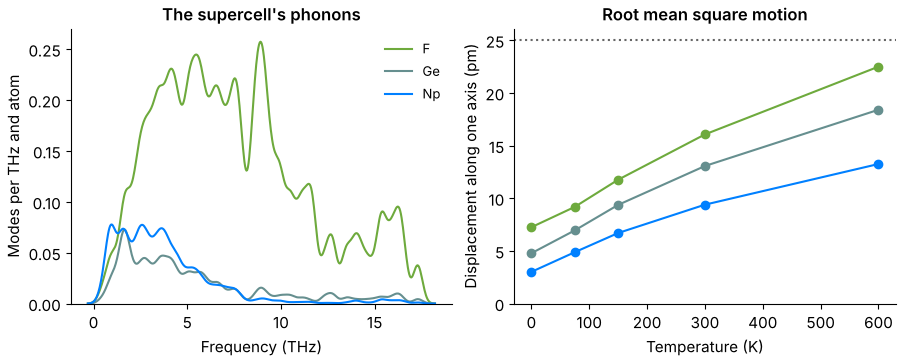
The phonons from which the supercell of 74 atoms is displaced, divided among the elements by their shares of each mode's kinetic energy (left), and each element's harmonic motion (right). Temperatures at which any element passes the dotted line aren't used.

Harmonic motion is taken as a guide only up to 25 pm, and the supercells are displaced as at 0, 300 and 600 K.

### The main supercell, of 74 atoms

At rest its 654 electrons fill 342 and 312 bands in the two spins. VASP's settings, its cycles and its levels round the gap were:

```
ENCUT = 500
EDIFF = 2.2199999999999998e-05
NBANDS = 439
ISMEAR = 0
SIGMA = 0.02
ISPIN = 2
NUPDOWN = 30
LDAU = True
LDAUL = -1 -1 3
LDAUU = 0.0 0.0 5.3
METAGGA = R2SCAN
LUSE_VDW = True
BPARAM = 11.95
CPARAM = 0.0093
ISYM = -1
```

```
       N       E                     dE             d eps       ncg     rms          rms(c)
DAV:   1     0.135069107780E+05    0.13507E+05   -0.24641E+05  6320   0.274E+03
DAV:   2     0.342142762770E+04   -0.10085E+05   -0.93428E+04  5280   0.876E+02
DAV:   3    -0.499938974361E+03   -0.39214E+04   -0.33127E+04  6990   0.425E+02
DAV:   4    -0.142767751905E+04   -0.92774E+03   -0.88649E+03  7440   0.219E+02
DAV:   5    -0.149562740726E+04   -0.67950E+02   -0.67106E+02  8550   0.792E+01
DAV:   6    -0.150030464318E+04   -0.46772E+01   -0.46512E+01  9800   0.172E+01    0.568E+01
DAV:   7    -0.129088957991E+04    0.20942E+03   -0.45780E+01  6660   0.283E+01    0.546E+01
DAV:   8    -0.129762181496E+04   -0.67322E+01   -0.73078E+00  8170   0.654E+00    0.501E+01
DAV:   9    -0.131369375054E+04   -0.16072E+02   -0.51800E+01  9040   0.281E+01    0.293E+01
DAV:  10    -0.131252969367E+04    0.11641E+01   -0.30001E+01  8840   0.257E+01    0.258E+01
DAV:  11    -0.131636221131E+04   -0.38325E+01   -0.12185E+01  8090   0.897E+00    0.240E+01
DAV:  12    -0.132122101292E+04   -0.48588E+01   -0.15949E+00  8630   0.129E+01    0.169E+01
DAV:  13    -0.132351058492E+04   -0.22896E+01   -0.47941E+00  8930   0.148E+01    0.945E+00
DAV:  14    -0.132538928913E+04   -0.18787E+01   -0.13040E+00  7390   0.679E+00    0.708E+00
DAV:  15    -0.132606570545E+04   -0.67642E+00   -0.10147E+00  9140   0.664E+00    0.429E+00
DAV:  16    -0.132627637532E+04   -0.21067E+00   -0.52547E-01  7040   0.191E+00    0.355E+00
DAV:  17    -0.132633706719E+04   -0.60692E-01   -0.83174E-02  9730   0.174E+00    0.298E+00
DAV:  18    -0.132656302333E+04   -0.22596E+00   -0.26991E-01  8950   0.609E+00    0.172E+00
DAV:  19    -0.132673263958E+04   -0.16962E+00   -0.32894E-01  8450   0.282E+00    0.152E+00
DAV:  20    -0.132679786230E+04   -0.65223E-01   -0.16776E-01  7430   0.109E+00    0.145E+00
DAV:  21    -0.132691481252E+04   -0.11695E+00   -0.33910E-02  9860   0.115E+00    0.144E+00
DAV:  22    -0.132709457609E+04   -0.17976E+00   -0.26326E-02  9710   0.123E+00    0.126E+00
DAV:  23    -0.132734126040E+04   -0.24668E+00   -0.36122E-02  9310   0.150E+00    0.117E+00
DAV:  24    -0.132750563086E+04   -0.16437E+00   -0.72077E-02  8850   0.137E+00    0.110E+00
DAV:  25    -0.132752928049E+04   -0.23650E-01   -0.43115E-02  6590   0.470E-01    0.113E+00
DAV:  26    -0.132753041017E+04   -0.11297E-02   -0.27522E-03  8760   0.123E-01    0.112E+00
DAV:  27    -0.132755187539E+04   -0.21465E-01   -0.46286E-04  8380   0.184E-01    0.112E+00
DAV:  28    -0.132756708969E+04   -0.15214E-01   -0.16392E-03  8630   0.205E-01    0.134E+00
DAV:  29    -0.132765143855E+04   -0.84349E-01   -0.46380E-03  9600   0.604E-01    0.115E+00
DAV:  30    -0.132776908262E+04   -0.11764E+00   -0.12512E-02  9960   0.975E-01    0.104E+00
DAV:  31    -0.132777763695E+04   -0.85543E-02   -0.10894E-02  6240   0.246E-01    0.107E+00
DAV:  32    -0.132777765711E+04   -0.20158E-04   -0.69720E-04  8100   0.694E-02    0.106E+00
DAV:  33    -0.132777370929E+04    0.39478E-02   -0.23700E-05  3980   0.310E-02    0.107E+00
DAV:  34    -0.132790239670E+04   -0.12869E+00   -0.87384E-03  9710   0.904E-01    0.980E-01
DAV:  35    -0.132787191769E+04    0.30479E-01   -0.30322E-03  8860   0.290E-01    0.998E-01
DAV:  36    -0.132785642405E+04    0.15494E-01   -0.30046E-04  6800   0.101E-01    0.100E+00
DAV:  37    -0.132816330255E+04   -0.30688E+00   -0.48098E-02  9660   0.193E+00    0.989E-01
DAV:  38    -0.132845695183E+04   -0.29365E+00   -0.91477E-02  9740   0.211E+00    0.128E+00
DAV:  39    -0.132848670834E+04   -0.29757E-01   -0.71962E-02  7130   0.641E-01    0.133E+00
DAV:  40    -0.132866028794E+04   -0.17358E+00   -0.31768E-02  9700   0.128E+00    0.158E+00
DAV:  41    -0.132885110797E+04   -0.19082E+00   -0.79506E-02  9840   0.191E+00    0.204E+00
DAV:  42    -0.132900846262E+04   -0.15735E+00   -0.10239E-01  9580   0.205E+00    0.229E+00
DAV:  43    -0.132902157162E+04   -0.13109E-01   -0.88825E-02  6770   0.729E-01    0.210E+00
DAV:  44    -0.132902617746E+04   -0.46058E-02   -0.50599E-03  9140   0.182E-01    0.210E+00
DAV:  45    -0.132903079260E+04   -0.46151E-02   -0.48854E-04  6930   0.121E-01    0.205E+00
DAV:  46    -0.132909025279E+04   -0.59460E-01   -0.18027E-02  9200   0.101E+00    0.160E+00
DAV:  47    -0.132911665811E+04   -0.26405E-01   -0.13977E-02  8500   0.531E-01    0.159E+00
DAV:  48    -0.132912267859E+04   -0.60205E-02   -0.57562E-03  6750   0.187E-01    0.158E+00
DAV:  49    -0.132912967373E+04   -0.69951E-02   -0.41326E-04  7200   0.104E-01    0.159E+00
DAV:  50    -0.132912406365E+04    0.56101E-02   -0.15364E-03  8890   0.323E-01    0.148E+00
DAV:  51    -0.132919702339E+04   -0.72960E-01   -0.24533E-02  9400   0.130E+00    0.154E+00
DAV:  52    -0.132921210579E+04   -0.15082E-01   -0.14455E-02  8470   0.396E-01    0.152E+00
DAV:  53    -0.132921851906E+04   -0.64133E-02   -0.54711E-03  7170   0.293E-01    0.146E+00
DAV:  54    -0.132923604235E+04   -0.17523E-01   -0.34961E-03  9450   0.346E-01    0.142E+00
DAV:  55    -0.132925511878E+04   -0.19076E-01   -0.54033E-03  9710   0.448E-01    0.142E+00
DAV:  56    -0.132926005939E+04   -0.49406E-02   -0.63707E-03  9350   0.547E-01    0.118E+00
DAV:  57    -0.132926572025E+04   -0.56609E-02   -0.52680E-03  9300   0.360E-01    0.106E+00
DAV:  58    -0.132926746243E+04   -0.17422E-02   -0.45428E-03  6680   0.142E-01    0.105E+00
DAV:  59    -0.132926944090E+04   -0.19785E-02   -0.16937E-04  5300   0.598E-02    0.105E+00
DAV:  60    -0.132925798567E+04    0.11455E-01   -0.92655E-04  7170   0.261E-01    0.111E+00
DAV:  61    -0.132926898884E+04   -0.11003E-01   -0.56567E-04  6960   0.232E-01    0.106E+00
DAV:  62    -0.132930327023E+04   -0.34281E-01   -0.10691E-02  9370   0.836E-01    0.814E-01
DAV:  63    -0.132932216329E+04   -0.18893E-01   -0.11757E-02  9440   0.602E-01    0.605E-01
DAV:  64    -0.132932668007E+04   -0.45168E-02   -0.58115E-03  7870   0.179E-01    0.593E-01
DAV:  65    -0.132932425572E+04    0.24244E-02   -0.77472E-04  5200   0.114E-01    0.611E-01
DAV:  66    -0.132932757339E+04   -0.33177E-02   -0.14171E-04  5680   0.124E-01    0.559E-01
DAV:  67    -0.132935027737E+04   -0.22704E-01   -0.78262E-03  8950   0.683E-01    0.395E-01
DAV:  68    -0.132935379052E+04   -0.35131E-02   -0.47578E-03  7990   0.180E-01    0.364E-01
DAV:  69    -0.132935489053E+04   -0.11000E-02   -0.54160E-04  6480   0.716E-02    0.360E-01
DAV:  70    -0.132935876945E+04   -0.38789E-02   -0.52901E-04  8040   0.124E-01    0.364E-01
DAV:  71    -0.132937198620E+04   -0.13217E-01   -0.45671E-03  8840   0.495E-01    0.503E-01
DAV:  72    -0.132938084879E+04   -0.88626E-02   -0.11791E-02  9250   0.663E-01    0.909E-01
DAV:  73    -0.132937584724E+04    0.50016E-02   -0.53222E-03  7870   0.318E-01    0.825E-01
DAV:  74    -0.132937711347E+04   -0.12662E-02   -0.10814E-03  5880   0.109E-01    0.807E-01
DAV:  75    -0.132938015910E+04   -0.30456E-02   -0.18156E-04  6260   0.884E-02    0.785E-01
DAV:  76    -0.132939432274E+04   -0.14164E-01   -0.43453E-03  8890   0.536E-01    0.850E-01
DAV:  77    -0.132935320167E+04    0.41121E-01   -0.42048E-02  9070   0.169E+00    0.375E-01
DAV:  78    -0.132935458083E+04   -0.13792E-02   -0.12481E-02  6760   0.265E-01    0.290E-01
DAV:  79    -0.132935476650E+04   -0.18567E-03   -0.70208E-04  8400   0.607E-02    0.289E-01
DAV:  80    -0.132935459287E+04    0.17363E-03   -0.39566E-05  4540   0.203E-02    0.289E-01
DAV:  81    -0.132935434029E+04    0.25258E-03   -0.69331E-06  3210   0.193E-02    0.287E-01
DAV:  82    -0.132935332652E+04    0.10138E-02   -0.21786E-04  6670   0.123E-01    0.299E-01
DAV:  83    -0.132935799070E+04   -0.46642E-02   -0.47220E-04  8210   0.158E-01    0.326E-01
DAV:  84    -0.132936482387E+04   -0.68332E-02   -0.10388E-03  8650   0.230E-01    0.379E-01
DAV:  85    -0.132937441586E+04   -0.95920E-02   -0.22854E-03  8850   0.345E-01    0.418E-01
DAV:  86    -0.132937843117E+04   -0.40153E-02   -0.23393E-03  7600   0.164E-01    0.445E-01
DAV:  87    -0.132937699612E+04    0.14351E-02   -0.53683E-04  5090   0.894E-02    0.448E-01
DAV:  88    -0.132937705831E+04   -0.62185E-04   -0.12670E-04  4110   0.332E-02    0.445E-01
DAV:  89    -0.132937687573E+04    0.18258E-03   -0.10064E-05  3280   0.170E-02    0.445E-01
DAV:  90    -0.132937937519E+04   -0.24995E-02   -0.72115E-05  4440   0.999E-02    0.453E-01
DAV:  91    -0.132938237403E+04   -0.29988E-02   -0.27984E-04  6220   0.117E-01    0.464E-01
DAV:  92    -0.132938916893E+04   -0.67949E-02   -0.11953E-03  7560   0.288E-01    0.473E-01
DAV:  93    -0.132939737674E+04   -0.82078E-02   -0.31150E-03  8620   0.337E-01    0.503E-01
DAV:  94    -0.132939812887E+04   -0.75213E-03   -0.18928E-03  5580   0.894E-02    0.526E-01
DAV:  95    -0.132939828864E+04   -0.15977E-03   -0.13129E-04  4440   0.276E-02    0.525E-01
DAV:  96    -0.132939834242E+04   -0.53780E-04   -0.88356E-06  3060   0.106E-02    0.527E-01
DAV:  97    -0.132939970780E+04   -0.13654E-02   -0.55402E-05  4540   0.700E-02    0.530E-01
DAV:  98    -0.132940152253E+04   -0.18147E-02   -0.10218E-04  5020   0.796E-02    0.535E-01
DAV:  99    -0.132940783878E+04   -0.63162E-02   -0.13385E-03  7340   0.275E-01    0.539E-01
DAV: 100    -0.132941424390E+04   -0.64051E-02   -0.26650E-03  8240   0.283E-01    0.570E-01
DAV: 101    -0.132941437000E+04   -0.12610E-03   -0.14243E-03  4830   0.794E-02    0.585E-01
DAV: 102    -0.132941525665E+04   -0.88664E-03   -0.21470E-05  4030   0.544E-02    0.583E-01
DAV: 103    -0.132941521772E+04    0.38929E-04   -0.67753E-05  4270   0.218E-02    0.585E-01
DAV: 104    -0.132941503987E+04    0.17785E-03   -0.41066E-06  2850   0.135E-02    0.584E-01
DAV: 105    -0.132941355854E+04    0.14813E-02   -0.59636E-05  4170   0.803E-02    0.568E-01
DAV: 106    -0.132941333915E+04    0.21939E-03   -0.75810E-05  4200   0.272E-02    0.566E-01
DAV: 107    -0.132941405721E+04   -0.71805E-03   -0.10332E-05  3150   0.404E-02    0.570E-01
DAV: 108    -0.132941413092E+04   -0.73714E-04   -0.16599E-05  3060   0.112E-02    0.571E-01
DAV: 109    -0.132941390092E+04    0.23000E-03   -0.22460E-06  2820   0.152E-02    0.571E-01
DAV: 110    -0.132941323236E+04    0.66857E-03   -0.95106E-06  2960   0.486E-02    0.563E-01
DAV: 111    -0.132941190881E+04    0.13235E-02   -0.47735E-05  4360   0.820E-02    0.564E-01
DAV: 112    -0.132941191734E+04   -0.85304E-05   -0.11416E-04  3930   0.303E-02
   1 F= -.13294119E+04 E0= -.13294119E+04  d E =-.566626E-54  mag=    30.0001
```

```
 spin component 2
 k-point     2 :      -0.3333    0.0000    0.3333
  band No.  band energies     occupation
    307       0.5371      1.00000
    308       0.6888      1.00000
    309       0.7878      1.00000
    310       0.8048      1.00000
    311       1.1552      1.00000
    312       1.2293      1.00000
    313       5.6546      0.00000
    314       5.6609      0.00000
    315       5.7485      0.00000
    316       5.7500      0.00000
    317       5.7592      0.00000
    318       5.7904      0.00000
 spin component 1
 k-point     3 :       0.0000    0.0000    0.0000
  band No.  band energies     occupation
    337       0.5677      1.00000
    338       0.7066      1.00000
    339       0.8652      1.00000
    340       0.9027      1.00000
    341       1.1305      1.00000
    342       1.1664      1.00000
    343       4.5986      0.00000
    344       4.6020      0.00000
    345       4.6352      0.00000
    346       4.6703      0.00000
    347       4.7238      0.00000
    348       4.7441      0.00000
```

In the supercell's zone the valence edge lies at (−0.333, 0, 0.333) in spin 2 (the other spin's is within 10 meV), and the conduction edge at Γ in spin 1. The gap at rest is 4.5986 − 1.2293 = 3.3693 eV, the energy is −1329.4119 eV, and the root mean square force 0.268 eV/Å.

Vibrations mix levels that are closer than a phonon's energy, which here reaches 72 meV. So each edge is followed as the mean of a group of levels, cut off at the widest spacing that starts within 72 meV of the edge and ends beyond 35 meV. That is one level for the valence edge, at 1.2293 eV, and the mean of 4 levels within 0.072 eV for the conduction edge, at 4.6265 eV. Their separation at rest is 3.3972 eV, and its change is taken as the gap's shift.

#### Main supercell at 0 K

Pattern 1, forward: 105 cycles, energy −1326.8315 eV, root mean square force 0.760 eV/Å.

```
 spin component 2
 k-point     2 :      -0.3333    0.0000    0.3333
  band No.  band energies     occupation
    307       0.4766      1.00000
    308       0.5531      1.00000
    309       0.6057      1.00000
    310       0.7291      1.00000
    311       0.9866      1.00000
    312       1.1247      1.00000
    313       5.3833      0.00000
    314       5.4881      0.00000
    315       5.5462      0.00000
    316       5.5734      0.00000
    317       5.5857      0.00000
    318       5.6187      0.00000
 spin component 1
 k-point     3 :       0.0000    0.0000    0.0000
  band No.  band energies     occupation
    337       0.5261      1.00000
    338       0.6133      1.00000
    339       0.7165      1.00000
    340       0.8029      1.00000
    341       0.9696      1.00000
    342       1.0886      1.00000
    343       4.2823      0.00000
    344       4.3968      0.00000
    345       4.4617      0.00000
    346       4.5069      0.00000
    347       4.5198      0.00000
    348       4.5640      0.00000
```

Pattern 1, reversed: 153 cycles, energy −1327.8016 eV, root mean square force 0.581 eV/Å.

```
 spin component 2
 k-point     2 :      -0.3333    0.0000    0.3333
  band No.  band energies     occupation
    307       0.5905      1.00000
    308       0.7508      1.00000
    309       1.0231      1.00000
    310       1.1192      1.00000
    311       1.3815      1.00000
    312       1.4724      1.00000
    313       5.1526      0.00000
    314       5.2330      0.00000
    315       5.2509      0.00000
    316       5.3372      0.00000
    317       5.3430      0.00000
    318       5.3489      0.00000
 spin component 1
 k-point     3 :       0.0000    0.0000    0.0000
  band No.  band energies     occupation
    337       0.6281      1.00000
    338       0.7830      1.00000
    339       1.0801      1.00000
    340       1.1965      1.00000
    341       1.3175      1.00000
    342       1.4351      1.00000
    343       4.0574      0.00000
    344       4.1262      0.00000
    345       4.1316      0.00000
    346       4.3784      0.00000
    347       4.3983      0.00000
    348       4.4267      0.00000
```

Pattern 2, forward: 86 cycles, energy −1327.7661 eV, root mean square force 0.582 eV/Å.

```
 spin component 2
 k-point     2 :      -0.3333    0.0000    0.3333
  band No.  band energies     occupation
    307       0.4655      1.00000
    308       0.5194      1.00000
    309       0.7496      1.00000
    310       0.8057      1.00000
    311       1.2441      1.00000
    312       1.7255      1.00000
    313       5.3582      0.00000
    314       5.4204      0.00000
    315       5.4242      0.00000
    316       5.5031      0.00000
    317       5.5242      0.00000
    318       5.5583      0.00000
 spin component 1
 k-point     3 :       0.0000    0.0000    0.0000
  band No.  band energies     occupation
    337       0.5224      1.00000
    338       0.5586      1.00000
    339       0.8108      1.00000
    340       0.8595      1.00000
    341       1.2109      1.00000
    342       1.7049      1.00000
    343       4.2691      0.00000
    344       4.3630      0.00000
    345       4.3809      0.00000
    346       4.5231      0.00000
    347       4.5817      0.00000
    348       4.6487      0.00000
```

Pattern 2, reversed: 66 cycles, energy −1327.3622 eV, root mean square force 0.680 eV/Å.

```
 spin component 2
 k-point     2 :      -0.3333    0.0000    0.3333
  band No.  band energies     occupation
    307       0.5373      1.00000
    308       0.6450      1.00000
    309       0.8643      1.00000
    310       1.0241      1.00000
    311       1.1279      1.00000
    312       1.4449      1.00000
    313       5.4418      0.00000
    314       5.5399      0.00000
    315       5.6291      0.00000
    316       5.6393      0.00000
    317       5.6662      0.00000
    318       5.7371      0.00000
 spin component 1
 k-point     3 :       0.0000    0.0000    0.0000
  band No.  band energies     occupation
    337       0.5936      1.00000
    338       0.6779      1.00000
    339       0.9372      1.00000
    340       0.9992      1.00000
    341       1.1264      1.00000
    342       1.4425      1.00000
    343       4.4030      0.00000
    344       4.4354      0.00000
    345       4.5273      0.00000
    346       4.6810      0.00000
    347       4.6979      0.00000
    348       4.7682      0.00000
```

Pattern 3, forward: 194 cycles, energy −1327.5078 eV, root mean square force 0.587 eV/Å.

```
 spin component 2
 k-point     2 :      -0.3333    0.0000    0.3333
  band No.  band energies     occupation
    307       0.4595      1.00000
    308       0.6017      1.00000
    309       0.7067      1.00000
    310       1.0796      1.00000
    311       1.1669      1.00000
    312       1.5839      1.00000
    313       5.5485      0.00000
    314       5.5569      0.00000
    315       5.5841      0.00000
    316       5.6540      0.00000
    317       5.7117      0.00000
    318       5.7357      0.00000
 spin component 1
 k-point     3 :       0.0000    0.0000    0.0000
  band No.  band energies     occupation
    337       0.5320      1.00000
    338       0.6142      1.00000
    339       0.7810      1.00000
    340       1.0502      1.00000
    341       1.2229      1.00000
    342       1.5491      1.00000
    343       4.3569      0.00000
    344       4.5052      0.00000
    345       4.5788      0.00000
    346       4.6493      0.00000
    347       4.7116      0.00000
    348       4.7466      0.00000
```

Pattern 3, reversed: 79 cycles, energy −1327.6230 eV, root mean square force 0.577 eV/Å.

```
 spin component 2
 k-point     2 :      -0.3333    0.0000    0.3333
  band No.  band energies     occupation
    307       0.5042      1.00000
    308       0.6104      1.00000
    309       0.7892      1.00000
    310       0.8121      1.00000
    311       0.9914      1.00000
    312       1.3076      1.00000
    313       5.5116      0.00000
    314       5.5398      0.00000
    315       5.6125      0.00000
    316       5.6202      0.00000
    317       5.6563      0.00000
    318       5.6672      0.00000
 spin component 1
 k-point     3 :       0.0000    0.0000    0.0000
  band No.  band energies     occupation
    337       0.5624      1.00000
    338       0.6614      1.00000
    339       0.8140      1.00000
    340       0.8910      1.00000
    341       0.9734      1.00000
    342       1.2586      1.00000
    343       4.4238      0.00000
    344       4.4805      0.00000
    345       4.5116      0.00000
    346       4.5777      0.00000
    347       4.6015      0.00000
    348       4.6875      0.00000
```

| Pattern | Separation, forward (eV) | Reversed (eV) | Their mean (eV) | Less that at rest (meV) | Valence edge's shift (meV) | Conduction edge's shift (meV) |
| --- | --- | --- | --- | --- | --- | --- |
| 1 | 3.2872 | 2.7010 | 2.9941 | −403.1 | +69.3 | −333.9 |
| 2 | 2.6585 | 3.0668 | 2.8627 | −534.6 | +355.9 | −178.7 |
| 3 | 2.9387 | 3.1908 | 3.0647 | −332.5 | +216.5 | −116.1 |

The mean shift of the gap is −423.4 meV, with a standard error of 59.2 meV over the 3 patterns.

#### Main supercell at 300 K

Pattern 1, forward: 77 cycles, energy −1324.6324 eV, root mean square force 0.945 eV/Å.

```
 spin component 2
 k-point     2 :      -0.3333    0.0000    0.3333
  band No.  band energies     occupation
    307       0.4212      1.00000
    308       0.4822      1.00000
    309       0.6460      1.00000
    310       0.8305      1.00000
    311       1.0851      1.00000
    312       1.1517      1.00000
    313       5.2313      0.00000
    314       5.3128      0.00000
    315       5.3744      0.00000
    316       5.3890      0.00000
    317       5.4187      0.00000
    318       5.4529      0.00000
 spin component 1
 k-point     3 :       0.0000    0.0000    0.0000
  band No.  band energies     occupation
    337       0.4378      1.00000
    338       0.5763      1.00000
    339       0.7049      1.00000
    340       0.8586      1.00000
    341       1.0974      1.00000
    342       1.1496      1.00000
    343       4.1028      0.00000
    344       4.2370      0.00000
    345       4.2973      0.00000
    346       4.4206      0.00000
    347       4.4279      0.00000
    348       4.4361      0.00000
```

Pattern 1, reversed: 59 cycles, energy −1325.5624 eV, root mean square force 0.719 eV/Å.

```
 spin component 2
 k-point     2 :      -0.3333    0.0000    0.3333
  band No.  band energies     occupation
    307       0.5804      1.00000
    308       0.8181      1.00000
    309       0.9632      1.00000
    310       1.2981      1.00000
    311       1.7395      1.00000
    312       1.8790      1.00000
    313       5.0402      0.00000
    314       5.0532      0.00000
    315       5.1156      0.00000
    316       5.1415      0.00000
    317       5.2171      0.00000
    318       5.2344      0.00000
 spin component 1
 k-point     3 :       0.0000    0.0000    0.0000
  band No.  band energies     occupation
    337       0.5881      1.00000
    338       0.8237      1.00000
    339       1.0211      1.00000
    340       1.3248      1.00000
    341       1.7061      1.00000
    342       1.8829      1.00000
    343       3.9387      0.00000
    344       3.9898      0.00000
    345       4.0173      0.00000
    346       4.1113      0.00000
    347       4.1992      0.00000
    348       4.2567      0.00000
```

Pattern 2, forward: 93 cycles, energy −1325.6350 eV, root mean square force 0.716 eV/Å.

```
 spin component 2
 k-point     2 :      -0.3333    0.0000    0.3333
  band No.  band energies     occupation
    307       0.4737      1.00000
    308       0.6051      1.00000
    309       0.8216      1.00000
    310       0.8948      1.00000
    311       1.2628      1.00000
    312       2.1308      1.00000
    313       5.2433      0.00000
    314       5.2868      0.00000
    315       5.2970      0.00000
    316       5.3883      0.00000
    317       5.3914      0.00000
    318       5.4166      0.00000
 spin component 1
 k-point     3 :       0.0000    0.0000    0.0000
  band No.  band energies     occupation
    337       0.5486      1.00000
    338       0.6897      1.00000
    339       0.8466      1.00000
    340       0.9495      1.00000
    341       1.2241      1.00000
    342       2.1110      1.00000
    343       4.1292      0.00000
    344       4.2246      0.00000
    345       4.2411      0.00000
    346       4.3620      0.00000
    347       4.4464      0.00000
    348       4.4840      0.00000
```

Pattern 2, reversed: 65 cycles, energy −1325.5902 eV, root mean square force 0.751 eV/Å.

```
 spin component 2
 k-point     2 :      -0.3333    0.0000    0.3333
  band No.  band energies     occupation
    307       0.5192      1.00000
    308       0.6118      1.00000
    309       0.8050      1.00000
    310       0.9463      1.00000
    311       1.2389      1.00000
    312       2.0352      1.00000
    313       5.4181      0.00000
    314       5.5236      0.00000
    315       5.6092      0.00000
    316       5.6117      0.00000
    317       5.6492      0.00000
    318       5.6522      0.00000
 spin component 1
 k-point     3 :       0.0000    0.0000    0.0000
  band No.  band energies     occupation
    337       0.5979      1.00000
    338       0.6434      1.00000
    339       0.8070      1.00000
    340       0.9501      1.00000
    341       1.2345      1.00000
    342       2.0370      1.00000
    343       4.4168      0.00000
    344       4.4615      0.00000
    345       4.5178      0.00000
    346       4.5514      0.00000
    347       4.5990      0.00000
    348       4.6518      0.00000
```

Pattern 3, forward: 60 cycles, energy −1325.6364 eV, root mean square force 0.730 eV/Å.

```
 spin component 2
 k-point     2 :      -0.3333    0.0000    0.3333
  band No.  band energies     occupation
    307       0.5145      1.00000
    308       0.6590      1.00000
    309       0.7361      1.00000
    310       1.1732      1.00000
    311       1.2089      1.00000
    312       1.8313      1.00000
    313       5.0822      0.00000
    314       5.1718      0.00000
    315       5.2602      0.00000
    316       5.3290      0.00000
    317       5.6216      0.00000
    318       5.7268      0.00000
 spin component 1
 k-point     3 :       0.0000    0.0000    0.0000
  band No.  band energies     occupation
    337       0.5868      1.00000
    338       0.6693      1.00000
    339       0.7733      1.00000
    340       1.1507      1.00000
    341       1.2550      1.00000
    342       1.8168      1.00000
    343       4.0479      0.00000
    344       4.1804      0.00000
    345       4.2124      0.00000
    346       4.6115      0.00000
    347       4.6858      0.00000
    348       4.7402      0.00000
```

Pattern 3, reversed: 69 cycles, energy −1325.7935 eV, root mean square force 0.640 eV/Å.

```
 spin component 2
 k-point     2 :      -0.3333    0.0000    0.3333
  band No.  band energies     occupation
    307       0.4172      1.00000
    308       0.5593      1.00000
    309       0.6643      1.00000
    310       0.8232      1.00000
    311       0.9735      1.00000
    312       1.2335      1.00000
    313       5.4652      0.00000
    314       5.4820      0.00000
    315       5.5167      0.00000
    316       5.5849      0.00000
    317       5.6000      0.00000
    318       5.6129      0.00000
 spin component 1
 k-point     3 :       0.0000    0.0000    0.0000
  band No.  band energies     occupation
    337       0.4461      1.00000
    338       0.5942      1.00000
    339       0.7671      1.00000
    340       0.8482      1.00000
    341       0.9685      1.00000
    342       1.1809      1.00000
    343       4.3502      0.00000
    344       4.4282      0.00000
    345       4.4970      0.00000
    346       4.5243      0.00000
    347       4.5457      0.00000
    348       4.5933      0.00000
```

| Pattern | Separation, forward (eV) | Reversed (eV) | Their mean (eV) | Less that at rest (meV) | Valence edge's shift (meV) | Conduction edge's shift (meV) |
| --- | --- | --- | --- | --- | --- | --- |
| 1 | 3.1127 | 2.1353 | 2.6240 | −773.2 | +286.0 | −487.2 |
| 2 | 2.1084 | 2.4517 | 2.2801 | −1117.2 | +853.7 | −263.5 |
| 3 | 2.4318 | 3.2164 | 2.8241 | −573.1 | +303.1 | −270.0 |

The mean shift of the gap is −821.2 meV, with a standard error of 158.9 meV over the 3 patterns.

#### Main supercell at 600 K

Pattern 1, forward: 86 cycles, energy −1320.4612 eV, root mean square force 1.311 eV/Å.

```
 spin component 2
 k-point     2 :      -0.3333    0.0000    0.3333
  band No.  band energies     occupation
    307       0.4137      1.00000
    308       0.4942      1.00000
    309       0.6851      1.00000
    310       0.8349      1.00000
    311       1.1876      1.00000
    312       1.2705      1.00000
    313       5.0517      0.00000
    314       5.1205      0.00000
    315       5.1577      0.00000
    316       5.1826      0.00000
    317       5.2200      0.00000
    318       5.2576      0.00000
 spin component 1
 k-point     3 :       0.0000    0.0000    0.0000
  band No.  band energies     occupation
    337       0.4792      1.00000
    338       0.5831      1.00000
    339       0.7825      1.00000
    340       0.8617      1.00000
    341       1.1640      1.00000
    342       1.2968      1.00000
    343       3.8986      0.00000
    344       4.0698      0.00000
    345       4.1110      0.00000
    346       4.1351      0.00000
    347       4.1697      0.00000
    348       4.2372      0.00000
```

Pattern 1, reversed: 65 cycles, energy −1321.5249 eV, root mean square force 0.997 eV/Å.

```
 spin component 2
 k-point     2 :      -0.3333    0.0000    0.3333
  band No.  band energies     occupation
    307       0.7032      1.00000
    308       0.9560      1.00000
    309       1.0502      1.00000
    310       1.4413      1.00000
    311       1.9559      1.00000
    312       2.3218      1.00000
    313       4.7934      0.00000
    314       4.8832      0.00000
    315       4.9145      0.00000
    316       4.9694      0.00000
    317       5.0077      0.00000
    318       5.0123      0.00000
 spin component 1
 k-point     3 :       0.0000    0.0000    0.0000
  band No.  band energies     occupation
    337       0.7459      1.00000
    338       0.9527      1.00000
    339       1.1123      1.00000
    340       1.4638      1.00000
    341       1.9337      1.00000
    342       2.3255      1.00000
    343       3.6901      0.00000
    344       3.7675      0.00000
    345       3.8446      0.00000
    346       3.8926      0.00000
    347       3.9448      0.00000
    348       3.9795      0.00000
```

Pattern 3, forward: 78 cycles, energy −1322.0830 eV, root mean square force 0.987 eV/Å.

```
 spin component 2
 k-point     2 :      -0.3333    0.0000    0.3333
  band No.  band energies     occupation
    307       0.5164      1.00000
    308       0.5940      1.00000
    309       0.7563      1.00000
    310       1.2224      1.00000
    311       1.3256      1.00000
    312       2.1486      1.00000
    313       4.7366      0.00000
    314       4.7913      0.00000
    315       4.9081      0.00000
    316       4.9732      0.00000
    317       5.6481      0.00000
    318       5.7457      0.00000
 spin component 1
 k-point     3 :       0.0000    0.0000    0.0000
  band No.  band energies     occupation
    337       0.5858      1.00000
    338       0.6266      1.00000
    339       0.7732      1.00000
    340       1.2127      1.00000
    341       1.3552      1.00000
    342       2.1484      1.00000
    343       3.6356      0.00000
    344       3.7714      0.00000
    345       3.9128      0.00000
    346       4.4295      0.00000
    347       4.6410      0.00000
    348       4.6807      0.00000
```

Pattern 3, reversed: 89 cycles, energy −1322.4997 eV, root mean square force 0.842 eV/Å.

```
 spin component 2
 k-point     2 :      -0.3333    0.0000    0.3333
  band No.  band energies     occupation
    307       0.4535      1.00000
    308       0.5042      1.00000
    309       0.6691      1.00000
    310       0.8931      1.00000
    311       1.0095      1.00000
    312       1.2536      1.00000
    313       5.2567      0.00000
    314       5.4361      0.00000
    315       5.4824      0.00000
    316       5.5091      0.00000
    317       5.5117      0.00000
    318       5.5258      0.00000
 spin component 1
 k-point     3 :       0.0000    0.0000    0.0000
  band No.  band energies     occupation
    337       0.5213      1.00000
    338       0.6332      1.00000
    339       0.7512      1.00000
    340       0.9117      1.00000
    341       1.0135      1.00000
    342       1.2126      1.00000
    343       4.2994      0.00000
    344       4.3516      0.00000
    345       4.3736      0.00000
    346       4.4005      0.00000
    347       4.4243      0.00000
    348       4.4956      0.00000
```

| Pattern | Separation, forward (eV) | Reversed (eV) | Their mean (eV) | Less that at rest (meV) | Valence edge's shift (meV) | Conduction edge's shift (meV) |
| --- | --- | --- | --- | --- | --- | --- |
| 1 | 2.7831 | 1.4769 | 2.1300 | −1267.2 | +566.8 | −700.4 |
| 3 | 1.7887 | 3.1027 | 2.4457 | −951.5 | +471.8 | −479.7 |

The mean shift of the gap is −1109.4 meV, with a standard error of 157.8 meV over the 2 patterns.

Pattern 2 at 600 K isn't used, since a run didn't finish.

### The small supercell, of 37 atoms

At rest its 327 electrons fill 171 and 156 bands in the two spins. VASP's settings, its cycles and its levels round the gap were:

```
ENCUT = 500
EDIFF = 1.1099999999999999e-05
NBANDS = 220
ISMEAR = 0
SIGMA = 0.02
ISPIN = 2
NUPDOWN = 15
LDAU = True
LDAUL = -1 -1 3
LDAUU = 0.0 0.0 5.3
METAGGA = R2SCAN
LUSE_VDW = True
BPARAM = 11.95
CPARAM = 0.0093
ISYM = -1
```

```
       N       E                     dE             d eps       ncg     rms          rms(c)
DAV:   1     0.625954488922E+04    0.62595E+04   -0.13336E+05  3520   0.273E+03
DAV:   2     0.151844736446E+04   -0.47411E+04   -0.43136E+04  2730   0.105E+03
DAV:   3    -0.334826273986E+03   -0.18533E+04   -0.15592E+04  3580   0.404E+02
DAV:   4    -0.717992083192E+03   -0.38317E+03   -0.37393E+03  3610   0.212E+02
DAV:   5    -0.748643559729E+03   -0.30651E+02   -0.30410E+02  4470   0.742E+01
DAV:   6    -0.750285768361E+03   -0.16422E+01   -0.16360E+01  4900   0.141E+01    0.399E+01
DAV:   7    -0.648744848940E+03    0.10154E+03   -0.21756E+01  3520   0.281E+01    0.292E+01
DAV:   8    -0.657627475701E+03   -0.88826E+01   -0.54222E+01  4620   0.374E+01    0.153E+01
DAV:   9    -0.660130246435E+03   -0.25028E+01   -0.10152E+01  3420   0.130E+01    0.133E+01
DAV:  10    -0.661902427938E+03   -0.17722E+01   -0.13988E+00  4760   0.663E+00    0.742E+00
DAV:  11    -0.662927975014E+03   -0.10255E+01   -0.86028E-01  4490   0.599E+00    0.210E+00
DAV:  12    -0.663114642665E+03   -0.18667E+00   -0.36848E-01  3600   0.322E+00    0.123E+00
DAV:  13    -0.663192706959E+03   -0.78064E-01   -0.87322E-02  3900   0.127E+00    0.103E+00
DAV:  14    -0.663324139792E+03   -0.13143E+00   -0.28302E-02  4830   0.141E+00    0.800E-01
DAV:  15    -0.663491934605E+03   -0.16779E+00   -0.39189E-02  4840   0.193E+00    0.674E-01
DAV:  16    -0.663600042119E+03   -0.10811E+00   -0.42080E-02  4470   0.128E+00    0.672E-01
DAV:  17    -0.663651791769E+03   -0.51750E-01   -0.23920E-02  4120   0.625E-01    0.676E-01
DAV:  18    -0.663704068615E+03   -0.52277E-01   -0.50658E-03  4640   0.498E-01    0.661E-01
DAV:  19    -0.663848537377E+03   -0.14447E+00   -0.24636E-02  4590   0.145E+00    0.641E-01
DAV:  20    -0.663919237978E+03   -0.70701E-01   -0.25230E-02  4600   0.846E-01    0.654E-01
DAV:  21    -0.663965047831E+03   -0.45810E-01   -0.95414E-03  4430   0.513E-01    0.647E-01
DAV:  22    -0.664095530438E+03   -0.13048E+00   -0.24365E-02  4510   0.144E+00    0.601E-01
DAV:  23    -0.664374829480E+03   -0.27930E+00   -0.17428E-01  4760   0.430E+00    0.505E-01
DAV:  24    -0.664338803361E+03    0.36026E-01   -0.71481E-02  4320   0.165E+00    0.477E-01
DAV:  25    -0.664506833418E+03   -0.16803E+00   -0.10441E-01  4720   0.367E+00    0.350E-01
DAV:  26    -0.664514743535E+03   -0.79101E-02   -0.41196E-02  3750   0.110E+00    0.317E-01
DAV:  27    -0.664560708129E+03   -0.45965E-01   -0.24916E-02  4610   0.130E+00    0.260E-01
DAV:  28    -0.664589354490E+03   -0.28646E-01   -0.16400E-02  4770   0.110E+00    0.223E-01
DAV:  29    -0.664597453678E+03   -0.80992E-02   -0.12475E-02  4180   0.801E-01    0.196E-01
DAV:  30    -0.664620795107E+03   -0.23341E-01   -0.12808E-02  4380   0.101E+00    0.172E-01
DAV:  31    -0.664634039768E+03   -0.13245E-01   -0.10007E-02  4720   0.743E-01    0.153E-01
DAV:  32    -0.664636721875E+03   -0.26821E-02   -0.57079E-03  3920   0.510E-01    0.153E-01
DAV:  33    -0.664644352735E+03   -0.76309E-02   -0.47204E-03  4500   0.492E-01    0.158E-01
DAV:  34    -0.664655700568E+03   -0.11348E-01   -0.51403E-03  4450   0.640E-01    0.135E-01
DAV:  35    -0.664664252959E+03   -0.85524E-02   -0.55400E-03  4350   0.524E-01    0.117E-01
DAV:  36    -0.664671264905E+03   -0.70119E-02   -0.51237E-03  4340   0.517E-01    0.120E-01
DAV:  37    -0.664678610349E+03   -0.73454E-02   -0.56506E-03  4170   0.510E-01    0.108E-01
DAV:  38    -0.664682620623E+03   -0.40103E-02   -0.65479E-03  3600   0.293E-01    0.116E-01
DAV:  39    -0.664680350469E+03    0.22702E-02   -0.19415E-03  3170   0.294E-01    0.131E-01
DAV:  40    -0.664684643082E+03   -0.42926E-02   -0.63382E-04  3450   0.345E-01    0.115E-01
DAV:  41    -0.664691560074E+03   -0.69170E-02   -0.28895E-03  4270   0.581E-01    0.946E-02
DAV:  42    -0.664696428041E+03   -0.48680E-02   -0.33875E-03  4110   0.439E-01    0.893E-02
DAV:  43    -0.664698082956E+03   -0.16549E-02   -0.19523E-03  3520   0.164E-01    0.953E-02
DAV:  44    -0.664698202955E+03   -0.12000E-03   -0.52032E-04  2340   0.666E-02    0.996E-02
DAV:  45    -0.664698218526E+03   -0.15572E-04   -0.30791E-05  2490   0.202E-02    0.100E-01
DAV:  46    -0.664697015247E+03    0.12033E-02   -0.95265E-05  3070   0.114E-01    0.110E-01
DAV:  47    -0.664696829206E+03    0.18604E-03   -0.56959E-05  2440   0.265E-02    0.110E-01
DAV:  48    -0.664696833440E+03   -0.42341E-05   -0.80395E-06  1760   0.113E-02
   1 F= -.66469683E+03 E0= -.66469683E+03  d E =-.561626E-20  mag=    15.0003
```

```
 spin component 2
 k-point     2 :       0.0000    0.0000    0.3333
  band No.  band energies     occupation
    151      -0.9678      1.00000
    152      -0.8124      1.00000
    153       0.2341      1.00000
    154       0.5363      1.00000
    155       0.7830      1.00000
    156       1.2275      1.00000
    157       5.6582      0.00000
    158       5.7434      0.00000
    159       5.7958      0.00000
    160       5.8448      0.00000
    161       5.8529      0.00000
    162       5.8701      0.00000
 spin component 1
 k-point     3 :       0.0000    0.0000    0.0000
  band No.  band energies     occupation
    166      -0.7099      1.00000
    167      -0.4297      1.00000
    168       0.0966      1.00000
    169       0.7061      1.00000
    170       0.8622      1.00000
    171       1.1631      1.00000
    172       4.5978      0.00000
    173       4.6722      0.00000
    174       4.7262      0.00000
    175       4.7915      0.00000
    176       4.8658      0.00000
    177       4.8818      0.00000
```
The first 7 conduction levels, from the gap outwards: 4.5978 4.6722 4.7262 4.7915 4.8658 4.8818 4.9201

In the supercell's zone the valence edge lies at (0, 0, 0.333) in spin 2 (the other spin's is within 10 meV), and the conduction edge at Γ in spin 1. The gap at rest is 4.5978 − 1.2275 = 3.3703 eV, the energy is −664.6968 eV, and the root mean square force 0.269 eV/Å.

Vibrations mix levels that are closer than a phonon's energy, which here reaches 71 meV. So each edge is followed as the mean of a group of levels, cut off at the widest spacing that starts within 71 meV of the edge and ends beyond 35 meV. That is one level for the valence edge, at 1.2275 eV, and one level for the conduction edge, at 4.5978 eV. Their separation at rest is 3.3703 eV, and its change is taken as the gap's shift.

#### Small supercell at 300 K

Pattern 1, forward: 71 cycles, energy −662.8511 eV, root mean square force 0.864 eV/Å.

```
 spin component 2
 k-point     2 :       0.0000    0.0000    0.3333
  band No.  band energies     occupation
    151      -0.8614      1.00000
    152      -0.7340      1.00000
    153       0.3257      1.00000
    154       0.6064      1.00000
    155       0.8157      1.00000
    156       1.3196      1.00000
    157       5.2251      0.00000
    158       5.3256      0.00000
    159       5.3901      0.00000
    160       5.4160      0.00000
    161       5.4782      0.00000
    162       5.5056      0.00000
 spin component 1
 k-point     3 :       0.0000    0.0000    0.0000
  band No.  band energies     occupation
    166      -0.5518      1.00000
    167      -0.3523      1.00000
    168       0.1799      1.00000
    169       0.7045      1.00000
    170       0.8372      1.00000
    171       1.3489      1.00000
    172       4.1165      0.00000
    173       4.2009      0.00000
    174       4.3592      0.00000
    175       4.4764      0.00000
    176       4.4921      0.00000
    177       4.5297      0.00000
```
The first 7 conduction levels, from the gap outwards: 4.1165 4.2009 4.3592 4.4764 4.4921 4.5297 4.6594

Pattern 1, reversed: 71 cycles, energy −662.2828 eV, root mean square force 0.928 eV/Å.

```
 spin component 2
 k-point     2 :       0.0000    0.0000    0.3333
  band No.  band energies     occupation
    151      -0.5522      1.00000
    152      -0.3297      1.00000
    153       0.1152      1.00000
    154       0.5613      1.00000
    155       0.7559      1.00000
    156       1.3529      1.00000
    157       5.7650      0.00000
    158       5.8280      0.00000
    159       5.8803      0.00000
    160       5.9087      0.00000
    161       5.9594      0.00000
    162       5.9960      0.00000
 spin component 1
 k-point     3 :       0.0000    0.0000    0.0000
  band No.  band energies     occupation
    166      -0.3993      1.00000
    167      -0.0988      1.00000
    168       0.0066      1.00000
    169       0.7445      1.00000
    170       0.8420      1.00000
    171       1.2325      1.00000
    172       4.6104      0.00000
    173       4.8263      0.00000
    174       4.8410      0.00000
    175       4.9295      0.00000
    176       4.9367      0.00000
    177       4.9583      0.00000
```
The first 7 conduction levels, from the gap outwards: 4.6104 4.8263 4.8410 4.9295 4.9367 4.9583 5.0386

Pattern 2, forward: 69 cycles, energy −662.3190 eV, root mean square force 0.866 eV/Å.

```
 spin component 2
 k-point     2 :       0.0000    0.0000    0.3333
  band No.  band energies     occupation
    151      -0.7079      1.00000
    152      -0.5416      1.00000
    153      -0.0163      1.00000
    154       0.4839      1.00000
    155       0.8349      1.00000
    156       1.3845      1.00000
    157       5.5697      0.00000
    158       5.6376      0.00000
    159       5.6925      0.00000
    160       5.7093      0.00000
    161       5.7486      0.00000
    162       5.7792      0.00000
 spin component 1
 k-point     3 :       0.0000    0.0000    0.0000
  band No.  band energies     occupation
    166      -0.4163      1.00000
    167      -0.1955      1.00000
    168      -0.0486      1.00000
    169       0.4952      1.00000
    170       0.9296      1.00000
    171       1.3702      1.00000
    172       4.4193      0.00000
    173       4.6053      0.00000
    174       4.6889      0.00000
    175       4.7418      0.00000
    176       4.8354      0.00000
    177       4.9102      0.00000
```
The first 7 conduction levels, from the gap outwards: 4.4193 4.6053 4.6889 4.7418 4.8354 4.9102 4.9642

Pattern 2, reversed: 63 cycles, energy −662.6635 eV, root mean square force 0.920 eV/Å.

```
 spin component 2
 k-point     2 :       0.0000    0.0000    0.3333
  band No.  band energies     occupation
    151      -0.7946      1.00000
    152      -0.6881      1.00000
    153       0.0029      1.00000
    154       0.3359      1.00000
    155       0.8140      1.00000
    156       1.0702      1.00000
    157       5.6032      0.00000
    158       5.6474      0.00000
    159       5.6979      0.00000
    160       5.7765      0.00000
    161       5.7882      0.00000
    162       5.8244      0.00000
 spin component 1
 k-point     3 :       0.0000    0.0000    0.0000
  band No.  band energies     occupation
    166      -0.4866      1.00000
    167      -0.3847      1.00000
    168      -0.0654      1.00000
    169       0.4957      1.00000
    170       0.8512      1.00000
    171       1.0420      1.00000
    172       4.5343      0.00000
    173       4.6504      0.00000
    174       4.6714      0.00000
    175       4.7271      0.00000
    176       4.7439      0.00000
    177       4.8121      0.00000
```
The first 7 conduction levels, from the gap outwards: 4.5343 4.6504 4.6714 4.7271 4.7439 4.8121 4.8606

| Pattern | Separation, forward (eV) | Reversed (eV) | Their mean (eV) | Less that at rest (meV) | Valence edge's shift (meV) | Conduction edge's shift (meV) |
| --- | --- | --- | --- | --- | --- | --- |
| 1 | 2.7969 | 3.2575 | 3.0272 | −343.1 | +108.8 | −234.4 |
| 2 | 3.0348 | 3.4641 | 3.2494 | −120.9 | −0.2 | −121.0 |

The mean shift of the gap is −232.0 meV, with a standard error of 111.1 meV over the 2 patterns.

### Wider groups of levels

Displacements also make the edge's levels repel those a little further out. That narrows the gap in the real crystal too, but a supercell holds only a few of those levels, and one that happens to lie close can push far too hard. In a flat band the outermost level is also just that of the site which the displacements favour most. The mean of a wider group, cut off at the widest spacing between 0.15 and 0.35 eV from the edge, has none of these effects among its own levels, real or not, though it keeps those with deeper ones, and may take in other bands that move differently. Its difference from the edge's own shift is counted as an error. In the main supercell the wide groups have 2 and 6 of the valence and conduction levels, whose means lie 3.4701 eV apart at rest. In the small supercell the wide groups have 1 and 7 of the valence and conduction levels, whose means lie 3.5518 eV apart at rest.

| Supercell | T (K) | Pattern | Separation, forward (eV) | Reversed (eV) | Their mean less that at rest (meV) |
| --- | --- | --- | --- | --- | --- |
| Main | 0 | 1 | 3.3996 | 2.8262 | −357.2 |
| Main | 0 | 2 | 2.9763 | 3.2991 | −332.4 |
| Main | 0 | 3 | 3.2160 | 3.3976 | −163.3 |
| Main | 300 | 1 | 3.2019 | 2.2762 | −731.0 |
| Main | 300 | 2 | 2.6178 | 2.8960 | −713.2 |
| Main | 300 | 3 | 2.8929 | 3.3863 | −330.5 |
| Main | 600 | 1 | 2.8745 | 1.7143 | −1175.7 |
| Main | 600 | 3 | 2.4414 | 3.2593 | −619.7 |
| Small | 300 | 1 | 3.0853 | 3.5244 | −247.0 |
| Small | 300 | 2 | 3.3534 | 3.6441 | −53.1 |

### The amplitudes against DFT's forces

The displaced supercells also test the amplitudes. DFT's forces F do the work W = −F·u against the displacements u, which for harmonic motion is twice the energy E above rest. So 2E − W/2 is the quadratic part of DFT's energy, which should equal the potential's harmonic energy, and W/2 − E is the quartic part.

| T (K) | Pattern | Potential's harmonic energy (eV) | E, mean of the pair (eV) | W, mean of the pair (eV) | Quadratic part (eV) | Quartic part (eV) |
| --- | --- | --- | --- | --- | --- | --- |
| 0 | 1 | 1.546 | 2.095 | 4.141 | 2.120 | −0.025 |
| 0 | 2 | 1.546 | 1.848 | 3.697 | 1.847 | 0.001 |
| 0 | 3 | 1.546 | 1.847 | 3.568 | 1.909 | −0.062 |
| 300 | 1 | 3.195 | 4.315 | 8.973 | 4.143 | 0.172 |
| 300 | 2 | 3.195 | 3.799 | 8.020 | 3.589 | 0.211 |
| 300 | 3 | 3.195 | 3.697 | 7.768 | 3.510 | 0.187 |
| 600 | 1 | 5.851 | 8.419 | 17.820 | 7.928 | 0.491 |
| 600 | 3 | 5.851 | 7.121 | 15.654 | 6.414 | 0.706 |

The mean work over twice the potential's mean harmonic energy is r = 1.229 at 0 K, r = 1.292 at 300 K and r = 1.430 at 600 K. A ratio above 1, from either part, means that DFT's own amplitudes would be smaller. Their squares, and with them the shift, go as 1/√r at 0 K and nearer to 1/r when warm.

### Along molecular dynamics at 300 K

Harmonic displacements can strain bonds that real motion would keep, both because they run in straight lines and because the potential's modes are laid on DFT's positions, which aren't quite its own. As a check, the main supercell was also run by classical Langevin dynamics in PET-MAD at the static lattice, in steps of 3 fs. Its 11.4 ps took 958 s of wall time on 16 virtual x86-64 CPUs (AMD EPYC), loading included. Every atom was given a mass of 30 u, which leaves classical averages over positions unchanged. This has the potential's full anharmonicity, and no zero-point motion. The shifts are measured from the potential's own structure at rest, which cancels part of its error in the structure. In DFT that structure lies +1.369 eV from the one used above, with a root mean square force of 0.621 eV/Å, and its levels were:

```
 spin component 1
 k-point     2 :      -0.3333    0.0000    0.3333
  band No.  band energies     occupation
    337       0.4050      1.00000
    338       0.5611      1.00000
    339       0.6506      1.00000
    340       0.7062      1.00000
    341       0.9543      1.00000
    342       0.9764      1.00000
    343       4.4645      0.00000
    344       4.4833      0.00000
    345       4.5489      0.00000
    346       4.5568      0.00000
    347       4.7751      0.00000
    348       4.7873      0.00000
 spin component 1
 k-point     3 :       0.0000    0.0000    0.0000
  band No.  band energies     occupation
    337       0.4174      1.00000
    338       0.6117      1.00000
    339       0.7091      1.00000
    340       0.7825      1.00000
    341       0.8775      1.00000
    342       0.9159      1.00000
    343       4.4603      0.00000
    344       4.4861      0.00000
    345       4.5478      0.00000
    346       4.5562      0.00000
    347       4.7757      0.00000
    348       4.7868      0.00000
```

Its gap is 3.4839 eV, +114.6 meV from that of DFT's structure. As above, the valence edge is the mean of 1 and the conduction edge of 4 of its levels, and their separation is 4.5126 − 0.9764 = 3.5362 eV.

Snapshot 1, at 3 ps:

```
 spin component 1
 k-point     2 :      -0.3333    0.0000    0.3333
  band No.  band energies     occupation
    337       0.3188      1.00000
    338       0.5005      1.00000
    339       0.5476      1.00000
    340       0.8286      1.00000
    341       1.1350      1.00000
    342       1.2341      1.00000
    343       3.8989      0.00000
    344       4.1311      0.00000
    345       4.2464      0.00000
    346       4.4009      0.00000
    347       4.5936      0.00000
    348       4.6690      0.00000
 spin component 1
 k-point     3 :       0.0000    0.0000    0.0000
  band No.  band energies     occupation
    337       0.3825      1.00000
    338       0.4912      1.00000
    339       0.6092      1.00000
    340       0.8871      1.00000
    341       1.0887      1.00000
    342       1.1920      1.00000
    343       3.8986      0.00000
    344       4.1309      0.00000
    345       4.2458      0.00000
    346       4.4009      0.00000
    347       4.5938      0.00000
    348       4.6665      0.00000
```

Snapshot 2, at 4.2 ps:

```
 spin component 1
 k-point     2 :      -0.3333    0.0000    0.3333
  band No.  band energies     occupation
    337       0.2343      1.00000
    338       0.3879      1.00000
    339       0.7165      1.00000
    340       0.9222      1.00000
    341       1.0724      1.00000
    342       1.1960      1.00000
    343       4.0903      0.00000
    344       4.2378      0.00000
    345       4.4082      0.00000
    346       4.4835      0.00000
    347       4.6105      0.00000
    348       4.7138      0.00000
 spin component 1
 k-point     3 :       0.0000    0.0000    0.0000
  band No.  band energies     occupation
    337       0.2367      1.00000
    338       0.4610      1.00000
    339       0.6934      1.00000
    340       0.9759      1.00000
    341       1.0328      1.00000
    342       1.1878      1.00000
    343       4.0902      0.00000
    344       4.2374      0.00000
    345       4.4089      0.00000
    346       4.4828      0.00000
    347       4.6110      0.00000
    348       4.7133      0.00000
```

Snapshot 3, at 5.4 ps:

```
 spin component 1
 k-point     2 :      -0.3333    0.0000    0.3333
  band No.  band energies     occupation
    337       0.3812      1.00000
    338       0.4606      1.00000
    339       0.6154      1.00000
    340       0.8176      1.00000
    341       0.9336      1.00000
    342       1.1364      1.00000
    343       4.3210      0.00000
    344       4.4713      0.00000
    345       4.5510      0.00000
    346       4.5592      0.00000
    347       4.6328      0.00000
    348       4.6817      0.00000
 spin component 1
 k-point     3 :       0.0000    0.0000    0.0000
  band No.  band energies     occupation
    337       0.4186      1.00000
    338       0.5328      1.00000
    339       0.6171      1.00000
    340       0.8232      1.00000
    341       0.8957      1.00000
    342       1.1337      1.00000
    343       4.3203      0.00000
    344       4.4723      0.00000
    345       4.5509      0.00000
    346       4.5572      0.00000
    347       4.6336      0.00000
    348       4.6821      0.00000
```

Snapshot 4, at 6.6 ps:

```
 spin component 1
 k-point     2 :      -0.3333    0.0000    0.3333
  band No.  band energies     occupation
    337       0.3375      1.00000
    338       0.5148      1.00000
    339       0.5332      1.00000
    340       0.9851      1.00000
    341       1.1029      1.00000
    342       1.2097      1.00000
    343       4.1399      0.00000
    344       4.3009      0.00000
    345       4.3535      0.00000
    346       4.3805      0.00000
    347       4.5469      0.00000
    348       4.6709      0.00000
 spin component 1
 k-point     3 :       0.0000    0.0000    0.0000
  band No.  band energies     occupation
    337       0.3475      1.00000
    338       0.5543      1.00000
    339       0.5783      1.00000
    340       1.0479      1.00000
    341       1.0842      1.00000
    342       1.1355      1.00000
    343       4.1398      0.00000
    344       4.3006      0.00000
    345       4.3533      0.00000
    346       4.3806      0.00000
    347       4.5470      0.00000
    348       4.6710      0.00000
```

Snapshot 5, at 7.8 ps:

```
 spin component 1
 k-point     2 :      -0.3333    0.0000    0.3333
  band No.  band energies     occupation
    337       0.4484      1.00000
    338       0.5249      1.00000
    339       0.6091      1.00000
    340       0.8684      1.00000
    341       1.0349      1.00000
    342       1.1732      1.00000
    343       3.9217      0.00000
    344       3.9622      0.00000
    345       4.1910      0.00000
    346       4.4514      0.00000
    347       4.5766      0.00000
    348       4.7355      0.00000
 spin component 1
 k-point     3 :       0.0000    0.0000    0.0000
  band No.  band energies     occupation
    337       0.4517      1.00000
    338       0.4935      1.00000
    339       0.6326      1.00000
    340       0.8321      1.00000
    341       1.0398      1.00000
    342       1.1511      1.00000
    343       3.9220      0.00000
    344       3.9621      0.00000
    345       4.1905      0.00000
    346       4.4511      0.00000
    347       4.5759      0.00000
    348       4.7424      0.00000
```

Snapshot 6, at 9 ps:

```
 spin component 1
 k-point     2 :      -0.3333    0.0000    0.3333
  band No.  band energies     occupation
    337       0.3558      1.00000
    338       0.5251      1.00000
    339       0.6634      1.00000
    340       0.7129      1.00000
    341       1.0213      1.00000
    342       1.3714      1.00000
    343       4.1379      0.00000
    344       4.1659      0.00000
    345       4.2770      0.00000
    346       4.3465      0.00000
    347       4.4170      0.00000
    348       4.5336      0.00000
 spin component 1
 k-point     3 :       0.0000    0.0000    0.0000
  band No.  band energies     occupation
    337       0.4490      1.00000
    338       0.5160      1.00000
    339       0.6373      1.00000
    340       0.7210      1.00000
    341       1.0424      1.00000
    342       1.3326      1.00000
    343       4.1366      0.00000
    344       4.1661      0.00000
    345       4.2768      0.00000
    346       4.3464      0.00000
    347       4.4166      0.00000
    348       4.5333      0.00000
```

Snapshot 7, at 10.2 ps:

```
 spin component 1
 k-point     2 :      -0.3333    0.0000    0.3333
  band No.  band energies     occupation
    337       0.4490      1.00000
    338       0.5451      1.00000
    339       0.6285      1.00000
    340       0.8359      1.00000
    341       1.0001      1.00000
    342       1.1561      1.00000
    343       4.3014      0.00000
    344       4.4233      0.00000
    345       4.5379      0.00000
    346       4.5434      0.00000
    347       4.5984      0.00000
    348       4.6765      0.00000
 spin component 1
 k-point     3 :       0.0000    0.0000    0.0000
  band No.  band energies     occupation
    337       0.4521      1.00000
    338       0.6399      1.00000
    339       0.6825      1.00000
    340       0.8418      1.00000
    341       0.9161      1.00000
    342       1.1479      1.00000
    343       4.3002      0.00000
    344       4.4229      0.00000
    345       4.5385      0.00000
    346       4.5427      0.00000
    347       4.5992      0.00000
    348       4.6774      0.00000
```

Snapshot 8, at 11.4 ps:

```
 spin component 1
 k-point     2 :      -0.3333    0.0000    0.3333
  band No.  band energies     occupation
    337       0.5322      1.00000
    338       0.6192      1.00000
    339       0.7235      1.00000
    340       0.8054      1.00000
    341       1.1336      1.00000
    342       1.1796      1.00000
    343       4.6110      0.00000
    344       4.6261      0.00000
    345       4.6456      0.00000
    346       4.6712      0.00000
    347       4.7343      0.00000
    348       4.7834      0.00000
 spin component 1
 k-point     3 :       0.0000    0.0000    0.0000
  band No.  band energies     occupation
    337       0.5255      1.00000
    338       0.6194      1.00000
    339       0.7243      1.00000
    340       0.8734      1.00000
    341       1.0980      1.00000
    342       1.1658      1.00000
    343       4.6087      0.00000
    344       4.6295      0.00000
    345       4.6452      0.00000
    346       4.6686      0.00000
    347       4.7316      0.00000
    348       4.7808      0.00000
```

| Snapshot | Potential's energy above rest (eV) | DFT's (eV) | Valence edge (eV) | Conduction edge (eV) | Shift of their separation (meV) | The same by the wide groups (meV) |
| --- | --- | --- | --- | --- | --- | --- |
| 1 | 2.842 | 3.345 | 1.2341 | 4.1690 | −601.3 | −498.6 |
| 2 | 2.938 | 3.289 | 1.1960 | 4.3048 | −427.4 | −347.1 |
| 3 | 2.942 | 3.772 | 1.1364 | 4.4752 | −197.4 | −135.7 |
| 4 | 2.489 | 3.129 | 1.2097 | 4.2936 | −452.3 | −394.4 |
| 5 | 3.077 | 3.408 | 1.1732 | 4.1314 | −578.0 | −433.5 |
| 6 | 2.975 | 3.372 | 1.3714 | 4.2315 | −676.1 | −520.5 |
| 7 | 2.931 | 3.637 | 1.1561 | 4.4511 | −241.2 | −201.4 |
| 8 | 3.011 | 3.579 | 1.1796 | 4.6380 | −77.8 | −116.0 |

The mean shift is −406.4 meV, with a standard error of 75.8 meV over the 8 snapshots. The wide groups, of 2 and 6 levels, give −330.9 meV, and that difference, the standard error and the difference between the two gaps at rest make an error bar of 156.8 meV in quadrature. DFT's mean energy above rest is 1.19 times the potential's. In the snapshots the root mean square displacements along one axis are 15.5 pm for F, 14.8 pm for Ge and 10.1 pm for Np, and the farthest that any atom lies from its site is 0.73 Å.

### Polar waves longer than the supercell

A periodic supercell holds no wave longer than itself, and so misses the long-range field of those longitudinal optical phonons, which binds a free electron and a free hole. That part is added by Fröhlich's model, to lowest order, over a sphere of wave vectors with the volume of the supercell's zone. Its radius is q = (6π²/1167)^(1/3) = 0.3702 Å⁻¹. A phonon of energy ħω and strength s moves an edge of mass m into the gap by s (e²k/π) [(n + 1) arctan(q/k) + (n/2) ln|(q − k)/(q + k)|], where k = √(2mω/ħ), n is its Bose occupation and e² = 14.400 eV Å. The second term, for absorption, works against the first, so this part need not grow on warming. Its singularity at q = k is rounded off over a tenth of k.

The phonons and strengths are the poles of the inverse of the direction-averaged permittivity, from this structure's Born charges, modes at Γ and electronic permittivity, ε∞ = 2.630. Those three are taken from the calculation of the permittivity and Born charges, by perturbation theory and finite displacements. The strengths add up to 0.2967, which is 1/ε∞ less the inverse of the static permittivity. The bands' curvatures are second differences of VASP's r²SCAN levels in the relaxed structure, at each edge and 0.05 Å⁻¹ to either side of it:

| Inverse mass (1/mₑ) | Along x | Along y | Along z |
| --- | --- | --- | --- |
| Holes | 0.000 | 0.052 | 0.084 |
| Electrons | −0.010 | 0.021 | 0.042 |

The masses are the inverses of these, and are capped at 50 electron masses. An inverse mass under 0.1 means that the level moves by under 1 meV over that step, or the wrong way, so it shows little more than that the band is flat there. The formula is averaged over 400 directions d, along each of which the inverse mass is the sum of d²/m over x, y and z. Those masses are from a run without a U that started from parallel spins, and the permittivity has its own calculation's spin order and U, so they need not be of the supercell's electronic state.

| Phonon (meV) | Strength s | Hole at 0 K (meV) | Electron at 0 K (meV) | Hole at 300 K (meV) | Electron at 300 K (meV) | Hole at 600 K (meV) | Electron at 600 K (meV) |
| --- | --- | --- | --- | --- | --- | --- | --- |
| 3.89 | 0.0005 | 0.4 | 0.5 | 1.8 | 1.7 | 3.4 | 3.0 |
| 4.53 | 0.0002 | 0.2 | 0.2 | 0.8 | 0.7 | 1.4 | 1.1 |
| 5.19 | 0.0006 | 0.5 | 0.6 | 1.8 | 1.4 | 3.2 | 2.3 |
| 5.38 | 0.0003 | 0.2 | 0.3 | 0.8 | 0.6 | 1.4 | 1.0 |
| 5.79 | 0.0006 | 0.5 | 0.6 | 1.6 | 1.2 | 2.8 | 1.8 |
| 6.54 | 0.0010 | 1.0 | 1.1 | 2.4 | 1.6 | 4.1 | 2.1 |
| 6.97 | 0.0017 | 1.6 | 1.9 | 3.8 | 2.3 | 6.3 | 2.7 |
| 7.69 | 0.0004 | 0.4 | 0.5 | 0.9 | 0.4 | 1.4 | 0.3 |
| 8.31 | 0.0016 | 1.6 | 1.9 | 3.0 | 1.2 | 4.6 | 0.3 |
| 8.80 | 0.0004 | 0.4 | 0.4 | 0.6 | 0.2 | 0.9 | −0.1 |
| 9.34 | 0.0002 | 0.3 | 0.3 | 0.4 | 0.1 | 0.6 | −0.2 |
| 10.05 | 0.0003 | 0.4 | 0.4 | 0.5 | 0.1 | 0.7 | −0.4 |
| 10.41 | 0.0019 | 2.0 | 2.3 | 2.6 | 0.1 | 3.4 | −2.6 |
| 11.00 | 0.0010 | 1.2 | 1.3 | 1.4 | 0.0 | 1.7 | −1.7 |
| 11.21 | 0.0013 | 1.4 | 1.6 | 1.7 | −0.1 | 2.0 | −2.2 |
| 11.52 | 0.0006 | 0.7 | 0.8 | 0.8 | 0.0 | 0.9 | −1.1 |
| 11.95 | 0.0017 | 1.9 | 2.1 | 2.0 | −0.1 | 2.2 | −3.0 |
| 12.38 | 0.0004 | 0.4 | 0.5 | 0.4 | 0.0 | 0.4 | −0.6 |
| 12.66 | 0.0005 | 0.6 | 0.6 | 0.5 | 0.0 | 0.5 | −0.9 |
| 13.23 | 0.0015 | 1.8 | 2.0 | 1.7 | 0.0 | 1.5 | −2.7 |
| 13.57 | 0.0004 | 0.5 | 0.5 | 0.4 | 0.0 | 0.4 | −0.7 |
| 13.94 | 0.0006 | 0.7 | 0.8 | 0.6 | 0.0 | 0.5 | −1.0 |
| 14.20 | 0.0010 | 1.1 | 1.3 | 1.0 | 0.1 | 0.8 | −1.6 |
| 14.45 | 0.0002 | 0.2 | 0.2 | 0.2 | 0.0 | 0.1 | −0.3 |
| 14.64 | 0.0013 | 1.5 | 1.7 | 1.2 | 0.1 | 0.9 | −2.0 |
| 14.89 | 0.0002 | 0.3 | 0.3 | 0.2 | 0.0 | 0.2 | −0.4 |
| 15.20 | 0.0003 | 0.3 | 0.3 | 0.2 | 0.0 | 0.2 | −0.4 |
| 15.72 | 0.0011 | 1.3 | 1.5 | 1.0 | 0.2 | 0.6 | −1.5 |
| 16.10 | 0.0002 | 0.2 | 0.2 | 0.1 | 0.0 | 0.1 | −0.2 |
| 16.35 | 0.0003 | 0.4 | 0.5 | 0.3 | 0.1 | 0.2 | −0.4 |
| 16.69 | 0.0007 | 0.9 | 1.0 | 0.6 | 0.2 | 0.3 | −0.8 |
| 17.08 | 0.0005 | 0.7 | 0.7 | 0.5 | 0.2 | 0.2 | −0.6 |
| 17.56 | 0.0012 | 1.4 | 1.6 | 1.0 | 0.5 | 0.4 | −1.1 |
| 17.92 | 0.0006 | 0.7 | 0.8 | 0.5 | 0.3 | 0.2 | −0.5 |
| 18.23 | 0.0015 | 1.9 | 2.1 | 1.3 | 0.7 | 0.4 | −1.2 |
| 19.03 | 0.0012 | 1.5 | 1.7 | 1.0 | 0.7 | 0.3 | −0.8 |
| 19.19 | 0.0005 | 0.7 | 0.7 | 0.4 | 0.3 | 0.1 | −0.3 |
| 19.65 | 0.0034 | 4.3 | 4.8 | 2.8 | 2.1 | 0.7 | −1.8 |
| 20.09 | 0.0003 | 0.4 | 0.4 | 0.2 | 0.2 | 0.0 | −0.1 |
| 20.58 | 0.0006 | 0.8 | 0.9 | 0.5 | 0.4 | 0.1 | −0.2 |
| 20.70 | 0.0026 | 3.3 | 3.7 | 2.1 | 1.8 | 0.4 | −0.8 |
| 21.27 | 0.0002 | 0.3 | 0.4 | 0.2 | 0.2 | 0.0 | −0.1 |
| 22.07 | 0.0015 | 2.0 | 2.2 | 1.3 | 1.3 | 0.2 | −0.1 |
| 22.94 | 0.0019 | 2.5 | 2.7 | 1.6 | 1.7 | 0.2 | 0.1 |
| 23.60 | 0.0002 | 0.3 | 0.4 | 0.2 | 0.2 | 0.0 | 0.0 |
| 23.84 | 0.0005 | 0.6 | 0.7 | 0.4 | 0.4 | 0.0 | 0.1 |
| 24.06 | 0.0001 | 0.2 | 0.2 | 0.1 | 0.1 | 0.0 | 0.0 |
| 24.62 | 0.0026 | 3.4 | 3.7 | 2.2 | 2.6 | 0.2 | 0.7 |
| 25.31 | 0.0012 | 1.6 | 1.7 | 1.0 | 1.2 | 0.1 | 0.4 |
| 25.75 | 0.0044 | 5.8 | 6.4 | 3.8 | 4.7 | 0.5 | 1.8 |
| 26.23 | 0.0002 | 0.3 | 0.3 | 0.2 | 0.2 | 0.0 | 0.1 |
| 26.80 | 0.0019 | 2.5 | 2.8 | 1.7 | 2.1 | 0.3 | 1.0 |
| 27.27 | 0.0003 | 0.4 | 0.5 | 0.3 | 0.4 | 0.0 | 0.2 |
| 27.64 | 0.0004 | 0.5 | 0.6 | 0.4 | 0.5 | 0.1 | 0.2 |
| 28.28 | 0.0089 | 12.0 | 13.1 | 8.2 | 10.4 | 1.6 | 5.8 |
| 28.91 | 0.0013 | 1.8 | 2.0 | 1.3 | 1.6 | 0.3 | 0.9 |
| 29.37 | 0.0001 | 0.1 | 0.2 | 0.1 | 0.1 | 0.0 | 0.1 |
| 29.53 | 0.0009 | 1.3 | 1.4 | 0.9 | 1.1 | 0.2 | 0.7 |
| 30.23 | 0.0083 | 11.3 | 12.3 | 8.0 | 10.3 | 2.1 | 6.6 |
| 30.75 | 0.0013 | 1.8 | 1.9 | 1.3 | 1.6 | 0.4 | 1.1 |
| 31.43 | 0.0023 | 3.2 | 3.5 | 2.3 | 3.0 | 0.7 | 2.0 |
| 31.67 | 0.0008 | 1.1 | 1.2 | 0.8 | 1.0 | 0.3 | 0.7 |
| 32.07 | 0.0015 | 2.0 | 2.2 | 1.5 | 1.9 | 0.5 | 1.3 |
| 32.56 | 0.0011 | 1.5 | 1.6 | 1.1 | 1.4 | 0.4 | 1.0 |
| 33.29 | 0.0028 | 3.8 | 4.1 | 2.9 | 3.6 | 1.1 | 2.6 |
| 34.09 | 0.0003 | 0.4 | 0.4 | 0.3 | 0.4 | 0.1 | 0.3 |
| 34.38 | 0.0019 | 2.7 | 2.9 | 2.1 | 2.6 | 0.9 | 2.0 |
| 34.94 | 0.0038 | 5.4 | 5.8 | 4.2 | 5.2 | 1.9 | 4.0 |
| 35.88 | 0.0001 | 0.2 | 0.2 | 0.1 | 0.2 | 0.1 | 0.1 |
| 36.22 | 0.0021 | 3.0 | 3.2 | 2.4 | 2.9 | 1.1 | 2.3 |
| 37.66 | 0.0003 | 0.4 | 0.4 | 0.3 | 0.4 | 0.2 | 0.3 |
| 38.11 | 0.0001 | 0.2 | 0.2 | 0.2 | 0.2 | 0.1 | 0.2 |
| 38.83 | 0.0001 | 0.2 | 0.2 | 0.2 | 0.2 | 0.1 | 0.2 |
| 39.04 | 0.0012 | 1.7 | 1.8 | 1.4 | 1.7 | 0.8 | 1.4 |
| 40.14 | 0.0027 | 3.9 | 4.2 | 3.3 | 3.9 | 2.0 | 3.3 |
| 41.34 | 0.0016 | 2.2 | 2.4 | 1.9 | 2.2 | 1.2 | 1.9 |
| 42.18 | 0.0032 | 4.6 | 5.0 | 4.0 | 4.7 | 2.6 | 4.0 |
| 43.67 | 0.0008 | 1.1 | 1.2 | 1.0 | 1.1 | 0.7 | 1.0 |
| 44.28 | 0.0007 | 1.0 | 1.0 | 0.9 | 1.0 | 0.6 | 0.9 |
| 45.47 | 0.0005 | 0.7 | 0.7 | 0.6 | 0.7 | 0.4 | 0.6 |
| 46.44 | 0.0002 | 0.3 | 0.4 | 0.3 | 0.3 | 0.2 | 0.3 |
| 46.99 | 0.0014 | 2.1 | 2.2 | 1.9 | 2.1 | 1.4 | 1.9 |
| 47.59 | 0.0010 | 1.4 | 1.5 | 1.3 | 1.5 | 1.0 | 1.3 |
| 48.92 | 0.0012 | 1.8 | 1.9 | 1.7 | 1.8 | 1.3 | 1.7 |
| 49.57 | 0.0018 | 2.6 | 2.8 | 2.4 | 2.7 | 1.9 | 2.5 |
| 50.56 | 0.0002 | 0.3 | 0.3 | 0.3 | 0.3 | 0.2 | 0.3 |
| 51.14 | 0.0020 | 2.9 | 3.1 | 2.7 | 3.0 | 2.2 | 2.7 |
| 51.97 | 0.0004 | 0.6 | 0.7 | 0.6 | 0.6 | 0.5 | 0.6 |
| 53.39 | 0.0030 | 4.5 | 4.7 | 4.2 | 4.6 | 3.5 | 4.3 |
| 56.13 | 0.0040 | 6.0 | 6.3 | 5.7 | 6.2 | 4.8 | 5.8 |
| 56.60 | 0.0047 | 7.0 | 7.4 | 6.7 | 7.3 | 5.7 | 6.8 |
| 57.89 | 0.0039 | 5.8 | 6.1 | 5.5 | 6.0 | 4.8 | 5.6 |
| 60.53 | 0.0216 | 32.4 | 34.2 | 31.2 | 33.6 | 27.4 | 31.8 |
| 62.76 | 0.0107 | 16.1 | 16.9 | 15.5 | 16.7 | 13.8 | 15.8 |
| 65.59 | 0.0069 | 10.4 | 10.9 | 10.1 | 10.8 | 9.1 | 10.3 |
| 68.60 | 0.0025 | 3.8 | 4.0 | 3.7 | 4.0 | 3.4 | 3.8 |
| 69.46 | 0.0114 | 17.3 | 18.2 | 17.0 | 18.0 | 15.6 | 17.3 |
| 70.86 | 0.0303 | 46.1 | 48.3 | 45.2 | 47.8 | 41.7 | 46.1 |
| 71.80 | 0.0695 | 105.9 | 110.9 | 104.0 | 109.9 | 96.2 | 106.2 |
| 73.22 | 0.0179 | 27.4 | 28.6 | 26.9 | 28.4 | 25.0 | 27.5 |
| 73.73 | 0.0024 | 3.7 | 3.9 | 3.6 | 3.8 | 3.4 | 3.7 |
| Sum | 0.2967 | 426.7 | 454.9 | 400.8 | 407.8 | 335.3 | 328.8 |

Both edges move into the gap, so its shift is minus their sum. A band isn't parabolic over the whole sphere, so the sum is repeated with every mass halved and doubled, and the larger change is its error bar.

| T (K) | Shift of the gap (meV) | With the masses halved | Doubled | Error bar |
| --- | --- | --- | --- | --- |
| 0 | −881.7 | −806.4 | −933.6 | 75.3 |
| 300 | −808.6 | −790.1 | −836.4 | 27.8 |
| 600 | −664.1 | −697.0 | −690.0 | 32.9 |

Fröhlich's coupling constant, the sum of s e²k/2ħω averaged over directions, is 24.47 for holes and 32.68 for electrons with these masses. The carriers' calculation uses its own bands' thermally averaged masses and one effective phonon, so its constants differ.

### Thermal expansion

The gap's change with volume is left out here, so the shifts are at a fixed lattice.

### Error bars and the sum

The sampling error is the standard error over the patterns. The error from the choice of levels is the difference from the wide groups' mean shifts, of −284.3 meV at 0 K, −591.6 meV at 300 K and −897.7 meV at 600 K. The error from the size is the difference between the two supercells' wide groups at 300 K, |−591.6 − (−150.1)| = 441.5 meV, or that difference's standard error of 162.7 meV if it is more. It includes the smaller supercell's sampling noise and its coarser sum over the electrons' wave vectors, and tests no direction in which the two are equally long. At another temperature it is multiplied by the ratio of the wide groups' shifts, capped at 2. The error from the amplitudes is the shift times |1/√r − 1| at 0 K, and times |1/r − 1| above.

| T (K) | Sampling (meV) | Choice of levels (meV) | Supercell's size, by the wider groups (meV) | Amplitudes (meV) | In quadrature (meV) | DFT's restoring work over the harmonic one |
| --- | --- | --- | --- | --- | --- | --- |
| 0 | 59.2 | 139.1 | 212.2 | 41.5 | 263.8 | 1.23 |
| 300 | 158.9 | 229.6 | 441.5 | 185.5 | 554.3 | 1.29 |
| 600 | 157.8 | 211.7 | 670.0 | 333.7 | 793.7 | 1.43 |

The parts add up as follows, and their bars in quadrature.

| T (K) | In the supercell (meV) | By longer polar waves (meV) | In all (meV) |
| --- | --- | --- | --- |
| 0 | −423 ± 264 | −882 ± 75 | −1305 ± 274 |
| 300 | −821 ± 554 | −809 ± 28 | −1630 ± 555 |
| 600 | −1109 ± 794 | −664 ± 33 | −1773 ± 794 |
| 300, by classical dynamics | −406 ± 157 | −809 ± 28 | −1215 ± 159 |

Between 300 and 600 K the slope is (−1773 − (−1630))/300 = −0.477 meV/K. The patterns' own slopes in the supercell are −1.647 and −1.261 meV/K, with a standard error of 0.193. The errors from the levels, the size and the amplitudes change between those temperatures by 0.060, 0.762 and 0.494 meV/K, and all four in quadrature give ±0.930 meV/K.

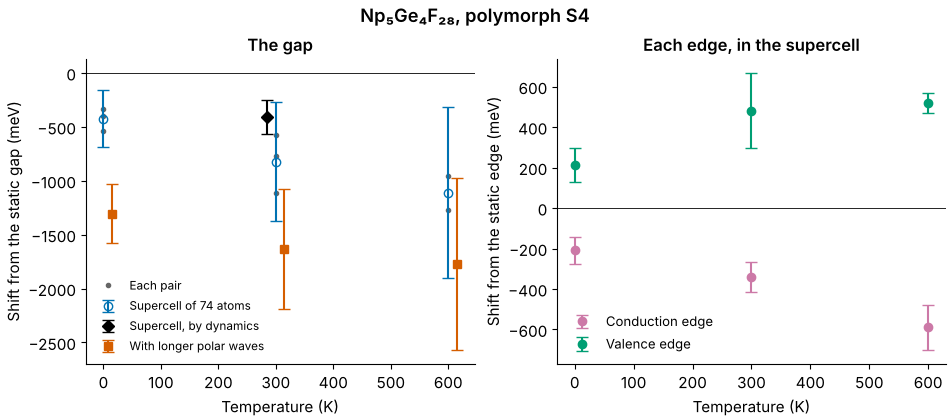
The gap's shift from its value with the atoms at rest, with its error bars (left), and each edge's shift in the main supercell, with its standard error (right). Points of one temperature are set a little apart. The diamond is measured from the potential's own structure at rest.

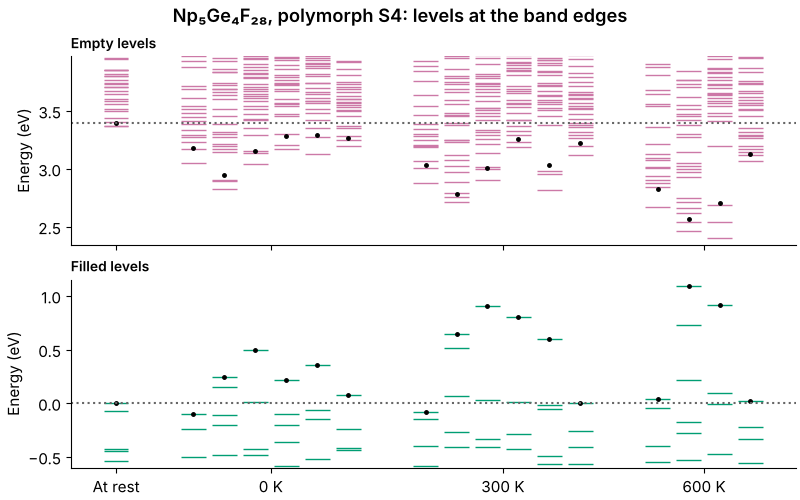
The levels at each band edge's wave vector in the main supercell, at rest and in each displaced arrangement that is used, measured from the highest filled level at rest. Black dots are the means that stand for the edges, and the dotted lines are those at rest.

### Limits

Each supercell started afresh, with no control of the orbitals' filling. In 1 of the 3 pairs at 0 K the mean energy above rest exceeds half the restoring work, by up to 0.06 eV, so some runs may have another filling than the one at rest, which no bar covers.

No bar covers the functional's error in the coupling. Self-trapping, spin disorder and spin–orbit coupling are left out. Each edge is followed at one wave vector and in one spin, and another may pass it.

The phonons are those of the potential's own structure, whose atoms lie up to 0.38 Å from DFT's.

At 300 and 600 K DFT's restoring work is over 1.25 times the harmonic one. The amplitudes' error is then one-sided, towards a smaller shift.

The row by dynamics has 8 snapshots of the potential's anharmonic motion, in which DFT's energy above rest is 1.19 times the potential's and atoms lie up to 0.73 Å from their sites. It is measured from the potential's own structure, whose gap is 3.484 eV and on which DFT's root mean square force is 0.62 eV/Å, so its edges need not be the same states. Its bar covers that gap's difference from DFT's structure's, sampling and the choice of levels. It lacks the supercell's zero-point motion, so it can't be set against the row at 0 K.

Fröhlich's coupling constant is 24.5 for holes and 32.7 for electrons, from the masses at the very edges and summed over all polar phonons (thermally averaged masses and one effective phonon, as used for mobility, give other values). The longer polar waves are taken only to lowest order, which no bar covers.

The longer polar waves' part is for a free electron and a free hole, and would be smaller for a bound pair. Its bar is from halving and doubling the masses. They come from a run without a U that started from parallel spins, so this state's own may lie outside that range.

Thermal expansion is left out.

Of the two rows at 300 K the harmonic one is the main result, as it has the zero-point motion, and the one by dynamics is a check on it.

### Wall time and hardware

Phonons by finite displacements in PET-MAD, supercells of 74 and 37 atoms: 148 s of wall time on 16 virtual x86-64 CPUs (AMD EPYC), loading included
VASP, r²SCAN+rVV10+U with spin, self-consistent supercell of 74 atoms: a median of 35.5 min of wall time each (25 to 148 over 18 runs, to the nearest minute), on 60 virtual x86-64 CPUs of shared hosts
VASP, r²SCAN+rVV10+U with spin, self-consistent supercell of 37 atoms: a median of 10 min of wall time each (6 to 20 over 5 runs, to the nearest minute), on 60 virtual x86-64 CPUs of shared hosts
VASP, r²SCAN+rVV10+U with spin, the cell of 37 atoms on a 3×3×3 mesh: 128 min of wall time on 60 virtual x86-64 CPUs
VASP, r²SCAN+rVV10+U with spin, snapshot of the dynamics in a supercell of 74 atoms: a median of 34 min of wall time each (19 to 132 over 9 runs, to the nearest minute), on 60 virtual x86-64 CPUs of shared hosts
Molecular dynamics in PET-MAD, 74 atoms, 3800 steps: 958 s of wall time on 16 virtual x86-64 CPUs (AMD EPYC), loading included

## Molecular dynamics of Np5Ge4F28, polymorph S4

Classical molecular dynamics in the open learned potential PET-OMat (pet-omat-s v1.0.0), which learned PBE and PBE+U, by velocity Verlet with stochastic rescaling of the velocities and of the cell, which sample the constant-temperature, constant-pressure ensemble. It asks whether the structure survives heat, where it melts, and how its atoms move. The nuclei are classical, which overstates the heat capacity and the expansion of light or stiffly bound atoms near room temperature, and understates their motion. The potential has no explicit electrons or spins. The runs last tens of picoseconds in small boxes, so surviving them shows that nothing happens quickly, and says nothing of slow decomposition. PET-OMat has no spin–orbit coupling, and no bar covers that. The atomic mass is taken as 237 for Np, and the heat and damage of radioactive decay are left out.

Polymorph S4 has several orderings. Only F3-1 was run, and it stands for orderings that have 89% of the weight at 300 K. No run is long enough for the orderings to come to equilibrium, so each keeps the one that it began with unless atoms are seen to move.

### The box

Relaxed again in the learned potential PET-OMat, the cell has 37 atoms, with a = 8.540, b = 8.628 and c = 8.866 Å, α = 92.5°, β = 100.0° and γ = 92.7°. Its volume is 17.343 Å³ per atom, 10.0% more than in r²SCAN+rVV10. This is the smallest cell with its shortest edges, and all directions below refer to it.

| Atom | Element | x | y | z |
| --- | --- | --- | --- | --- |
| 1 | F | 0.2678 | 0.6833 | 0.8622 |
| 2 | F | 0.4352 | 0.1353 | 0.0781 |
| 3 | F | 0.3172 | 0.9760 | 0.7732 |
| 4 | F | 0.3035 | 0.6834 | 0.1879 |
| 5 | F | 0.8146 | 0.0089 | 0.9868 |
| 6 | F | 0.4567 | 0.4389 | 0.9386 |
| 7 | F | 0.8223 | 0.8034 | 0.5755 |
| 8 | F | 0.7611 | 0.2545 | 0.4395 |
| 9 | F | 0.8179 | 0.9268 | 0.2746 |
| 10 | F | 0.9174 | 0.1458 | 0.7315 |
| 11 | F | 0.9687 | 0.5270 | 0.6843 |
| 12 | F | 0.6676 | 0.5891 | 0.1862 |
| 13 | F | 0.5950 | 0.0331 | 0.6543 |
| 14 | F | 0.5417 | 0.9700 | 0.3792 |
| 15 | F | 0.7344 | 0.3641 | 0.7853 |
| 16 | F | 0.5463 | 0.8323 | 0.0338 |
| 17 | F | 0.1246 | 0.0935 | 0.9716 |
| 18 | F | 0.0752 | 0.0294 | 0.5105 |
| 19 | F | 0.2462 | 0.9824 | 0.2636 |
| 20 | F | 0.0293 | 0.2690 | 0.2041 |
| 21 | F | 0.0464 | 0.8046 | 0.0057 |
| 22 | F | 0.1482 | 0.3958 | 0.9325 |
| 23 | F | 0.3007 | 0.7448 | 0.4973 |
| 24 | F | 0.3597 | 0.2456 | 0.5243 |
| 25 | F | 0.7257 | 0.6784 | 0.8244 |
| 26 | F | 0.7006 | 0.2885 | 0.0936 |
| 27 | F | 0.9070 | 0.5181 | 0.0363 |
| 28 | F | 0.0170 | 0.6987 | 0.2910 |
| 29 | Ge | 0.2540 | 0.4773 | 0.7782 |
| 30 | Ge | 0.1974 | 0.5797 | 0.3294 |
| 31 | Ge | 0.7480 | 0.5315 | 0.6433 |
| 32 | Ge | 0.5203 | 0.3802 | 0.1508 |
| 33 | Np | 0.3002 | 0.9165 | 0.0229 |
| 34 | Np | 0.9176 | 0.2558 | 0.9762 |
| 35 | Np | 0.8085 | 0.7582 | 0.0715 |
| 36 | Np | 0.7972 | 0.0302 | 0.5093 |
| 37 | Np | 0.3382 | 0.0059 | 0.5206 |

It was repeated 2×2×1 times, which gives 148 atoms and a box 8.7 Å wide at its narrowest. The time step was 2 fs, set by the lightest atom.

### Heating until it flows

Three independent runs began at 100 K and were heated at 20 K/ps at zero pressure, with the cell free to change size and shape. The first run's table has every element. Each row is a mean over 2 ps. An element's order is the projection of its 20 strongest Bragg amplitudes on those of the crystal at rest, Re Σ F(hkl) F₀(hkl)* / Σ |F₀(hkl)|². Vibration lowers it gently, and melting takes it to 0. Its move is the mean squared shift, in Å², of its atoms' mean positions since two rows before. The order counts as lost from where its mean over the atoms stays under 0.25, which sliding layers or turning groups can bring about too. The box flows from where every element's move stays over 1.5 Å².

| T (K) | Enthalpy (meV/atom) | V (Å³/atom) | F order | Ge order | Np order | Mean order | F move | Ge move | Np move |
| --- | --- | --- | --- | --- | --- | --- | --- | --- | --- |
| 120 | 0.0 | 17.421 | 0.95 | 0.94 | 0.99 | 0.95 | 0.00 | 0.00 | 0.00 |
| 160 | 8.2 | 17.447 | 0.91 | 0.87 | 0.97 | 0.92 | 0.02 | 0.03 | 0.01 |
| 200 | 17.9 | 17.608 | 0.89 | 0.82 | 0.97 | 0.89 | 0.05 | 0.08 | 0.01 |
| 240 | 28.5 | 17.532 | 0.86 | 0.81 | 0.98 | 0.87 | 0.05 | 0.09 | 0.01 |
| 280 | 39.2 | 17.654 | 0.85 | 0.78 | 0.98 | 0.86 | 0.02 | 0.03 | 0.01 |
| 320 | 48.4 | 17.742 | 0.83 | 0.76 | 0.96 | 0.84 | 0.01 | 0.02 | 0.00 |
| 360 | 63.9 | 17.844 | 0.81 | 0.78 | 0.95 | 0.82 | 0.04 | 0.07 | 0.01 |
| 400 | 71.1 | 18.254 | 0.78 | 0.77 | 0.94 | 0.80 | 0.07 | 0.10 | 0.02 |
| 440 | 86.1 | 18.126 | 0.76 | 0.77 | 0.93 | 0.78 | 0.04 | 0.03 | 0.01 |
| 480 | 93.2 | 18.206 | 0.71 | 0.73 | 0.92 | 0.74 | 0.06 | 0.07 | 0.02 |
| 520 | 99.6 | 18.257 | 0.64 | 0.73 | 0.90 | 0.69 | 0.14 | 0.14 | 0.05 |
| 560 | 115.7 | 18.212 | 0.58 | 0.70 | 0.86 | 0.63 | 0.30 | 0.41 | 0.07 |
| 600 | 129.7 | 18.465 | 0.49 | 0.59 | 0.82 | 0.55 | 0.34 | 0.26 | 0.11 |
| 640 | 151.6 | 19.064 | 0.44 | 0.48 | 0.80 | 0.49 | 1.05 | 0.76 | 0.16 |
| 680 | 159.4 | 19.270 | 0.32 | 0.49 | 0.64 | 0.38 | 0.97 | 0.36 | 0.35 |
| 720 | 164.7 | 19.527 | 0.35 | 0.43 | 0.64 | 0.40 | 1.17 | 1.35 | 0.36 |
| 760 | 181.1 | 19.802 | 0.33 | 0.31 | 0.66 | 0.37 | 1.31 | 0.85 | 0.30 |
| 800 | 191.9 | 19.495 | 0.26 | 0.20 | 0.53 | 0.29 | 1.46 | 0.66 | 0.45 |
| 840 | 224.5 | 20.074 | 0.18 | 0.15 | 0.46 | 0.21 | 2.55 | 2.17 | 0.76 |
| 880 | 229.1 | 21.288 | 0.06 | 0.07 | 0.41 | 0.11 | 4.74 | 3.30 | 1.89 |
| 920 | 251.9 | 21.464 | 0.04 | 0.06 | 0.25 | 0.07 | 5.86 | 7.75 | 1.81 |
| 960 | 261.5 | 21.915 | 0.03 | -0.01 | 0.17 | 0.05 | 6.18 | 7.61 | 2.24 |
| 1000 | 273.0 | 22.571 | -0.04 | -0.06 | 0.12 | -0.02 | 6.86 | 7.00 | 2.26 |
| 1040 | 283.4 | 22.586 | -0.01 | -0.07 | 0.08 | -0.01 | 6.11 | 4.96 | 2.23 |
| 1080 | 297.3 | 22.569 | 0.01 | -0.07 | 0.02 | 0.00 | 7.25 | 5.14 | 2.97 |

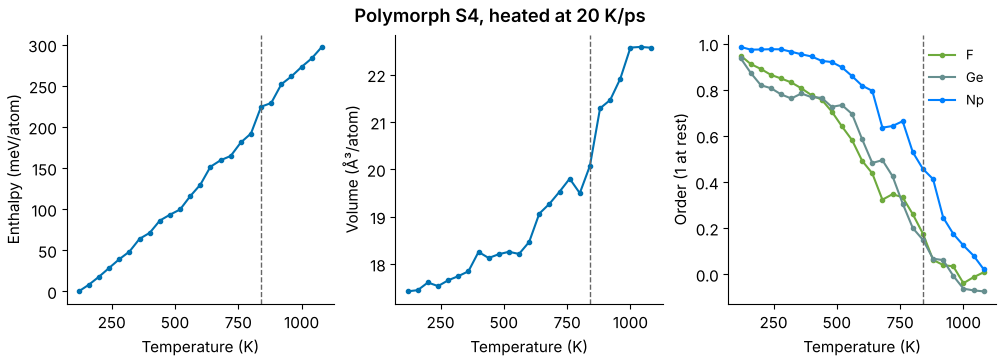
The enthalpy (from the first point), volume and each element's order as polymorph S4 is heated at 20 K/ps in the learned potential PET-OMat. The dashed line, at 840 K, is where the order's mean over the atoms falls under 0.25 for good.

Heated at 20 K/ps, the crystal lost its order at about 840 K, and all its atoms flowed from about 880 K. A perfect crystal with no surface superheats at this rate, so it would melt below where it flowed.

Another run, with the order's mean over the atoms, and the least move among the elements:

| T (K) | Enthalpy (meV/atom) | V (Å³/atom) | Mean order | Move |
| --- | --- | --- | --- | --- |
| 120 | 0.0 | 17.440 | 0.97 | 0.00 |
| 160 | 9.9 | 17.496 | 0.96 | 0.00 |
| 200 | 21.1 | 17.603 | 0.91 | 0.01 |
| 240 | 33.3 | 17.772 | 0.86 | 0.02 |
| 280 | 41.0 | 17.793 | 0.85 | 0.01 |
| 320 | 54.6 | 17.998 | 0.80 | 0.02 |
| 360 | 61.8 | 18.161 | 0.80 | 0.01 |
| 400 | 72.3 | 18.014 | 0.80 | 0.01 |
| 440 | 87.7 | 18.041 | 0.78 | 0.00 |
| 480 | 90.6 | 18.169 | 0.75 | 0.01 |
| 520 | 101.2 | 18.191 | 0.74 | 0.01 |
| 560 | 114.1 | 18.626 | 0.66 | 0.03 |
| 600 | 125.6 | 18.438 | 0.64 | 0.05 |
| 640 | 136.7 | 18.673 | 0.63 | 0.02 |
| 680 | 158.9 | 18.472 | 0.60 | 0.03 |
| 720 | 167.5 | 18.047 | 0.51 | 0.14 |
| 760 | 183.1 | 18.701 | 0.49 | 0.21 |
| 800 | 207.9 | 19.458 | 0.35 | 0.39 |
| 840 | 222.2 | 19.730 | 0.23 | 0.78 |
| 880 | 244.7 | 19.671 | 0.08 | 2.14 |
| 920 | 244.0 | 20.318 | 0.01 | 1.67 |
| 960 | 263.4 | 20.922 | 0.03 | 2.08 |
| 1000 | 280.9 | 21.223 | 0.03 | 2.17 |
| 1040 | 284.2 | 21.480 | 0.00 | 3.59 |

Another run, with the order's mean over the atoms, and the least move among the elements:

| T (K) | Enthalpy (meV/atom) | V (Å³/atom) | Mean order | Move |
| --- | --- | --- | --- | --- |
| 120 | 0.0 | 17.568 | 0.94 | 0.00 |
| 160 | 8.6 | 17.674 | 0.88 | 0.01 |
| 200 | 16.0 | 17.734 | 0.87 | 0.02 |
| 240 | 28.9 | 17.715 | 0.85 | 0.00 |
| 280 | 38.0 | 17.736 | 0.83 | 0.00 |
| 320 | 49.9 | 17.931 | 0.83 | 0.00 |
| 360 | 62.4 | 18.301 | 0.81 | 0.00 |
| 400 | 72.4 | 18.181 | 0.80 | 0.00 |
| 440 | 80.4 | 17.816 | 0.80 | 0.01 |
| 480 | 89.1 | 17.904 | 0.79 | 0.00 |
| 520 | 102.7 | 18.213 | 0.77 | 0.01 |
| 560 | 117.9 | 18.268 | 0.77 | 0.01 |
| 600 | 130.6 | 18.155 | 0.67 | 0.02 |
| 640 | 138.7 | 18.320 | 0.65 | 0.03 |
| 680 | 150.5 | 18.327 | 0.61 | 0.09 |
| 720 | 159.6 | 18.564 | 0.57 | 0.06 |
| 760 | 190.3 | 18.803 | 0.41 | 0.26 |
| 800 | 207.0 | 19.234 | 0.35 | 0.45 |
| 840 | 223.4 | 20.036 | 0.22 | 1.04 |
| 880 | 236.3 | 20.537 | 0.07 | 1.23 |
| 920 | 257.2 | 21.386 | 0.07 | 1.79 |
| 960 | 272.9 | 21.715 | 0.04 | 3.55 |
| 1000 | 279.9 | 21.430 | 0.03 | 4.15 |
| 1040 | 324.1 | 22.648 | -0.01 | 6.95 |
| 1080 | 320.8 | 23.752 | 0.03 | 5.60 |

Read in the same way, the runs give:

| Run | Order lost (K) | Flows (K) |
| --- | --- | --- |
| 1 | 840 | 880 |
| 2 | 840 | 880 |
| 3 | 840 | 920 |

Over 3 independent heating runs the order was lost at 840 ± 20 K. That error is the runs' scatter, and leaves out the potential's own. It is the standard error of the mean, or half the step between rows if that is larger.

### The crystal beside its own melt

A second copy of the box was melted, and cooled to 640 K. That melt and the crystal were each followed there for 4 ps at zero pressure. The enthalpy is from the crystal at rest. Errors are from five blocks, and are doubled, since blocks so short are correlated.

|  | Enthalpy (meV/atom) | V (Å³/atom) |
| --- | --- | --- |
| Crystal | 181.1 ± 5.1 | 19.475 ± 0.084 |
| Melt | 206.1 ± 3.9 | 22.556 ± 0.398 |

So the heat of melting at that temperature is 206.1 − 181.1 = 25 ± 6 meV per atom, and the volume changes by 22.556/19.475 − 1 = 16%. A melt that is thick at that temperature may not have had time to settle, which those errors leave out.

A surface takes away the barrier to melting, so such a melt was stacked on a slab of the crystal 36.1 Å thick, cut across the b axis where that leaves the least dipole. That gave 444 atoms, 58.6 Å long, with two interfaces of 156 Å². Copies settled for 2 ps at each temperature and then ran for 20 ps at zero pressure. Melting takes up heat and freezing gives it out, so the enthalpy shows which side grows. The table has it in meV per atom, from the mean of each run's first three values.

| Time (ps) | 520 K | 580 K | 640 K | 710 K | 770 K | 840 K |
| --- | --- | --- | --- | --- | --- | --- |
| 0.5 | 3.4 | 0.4 | 2.4 | 4.2 | 5.0 | -5.9 |
| 1.5 | -1.4 | 1.3 | 0.5 | -6.3 | -1.3 | 3.9 |
| 2.5 | -2.0 | -1.7 | -2.9 | 2.0 | -3.7 | 2.0 |
| 3.5 | -0.7 | -4.8 | -0.9 | -1.6 | 6.3 | 3.5 |
| 4.5 | -3.7 | -2.7 | -5.0 | 3.2 | 10.1 | 4.6 |
| 5.5 | -4.5 | -4.0 | -5.3 | 3.1 | 9.4 | 3.9 |
| 6.5 | -9.2 | -4.6 | -2.2 | 7.7 | 8.4 | 6.1 |
| 7.5 | -9.8 | -4.6 | -5.9 | 10.2 | 9.8 | 2.3 |
| 8.5 | -5.9 | -2.5 | -1.3 | 3.5 | 8.4 | 5.8 |
| 9.5 | -4.3 | -6.3 | 6.4 | 5.4 | 8.0 | 5.3 |
| 10.5 | -9.2 | -2.3 | 4.0 | 16.5 | 7.2 | 3.0 |
| 11.5 | -13.4 | -5.0 | 1.9 | 18.1 | 8.6 | 15.4 |
| 12.5 | -13.0 | -0.5 | -0.7 | 8.1 | 12.1 | 6.8 |
| 13.5 | -8.6 | -2.4 | -3.3 | 7.5 | 9.0 | 9.3 |
| 14.5 | -11.9 | -3.7 | -2.9 | -0.3 | 8.4 | 4.5 |
| 15.5 | -10.2 | -10.3 | -0.7 | 7.7 | 8.2 | 6.3 |
| 16.5 | -6.7 | -8.7 | 1.0 | 15.2 | 14.5 | 13.5 |
| 17.5 | -5.0 | -8.2 | -3.1 | 16.3 | 19.0 | 15.1 |
| 18.5 | -7.5 | 0.5 | -2.3 | 6.0 | 15.4 | 13.7 |
| 19.5 | -5.0 | -4.6 | -3.8 | 4.5 | 13.2 | 18.8 |

The mean of the last three values, over the heat of melting of 25 meV per atom, is the run's rise, which is about the share of the box that melted between those times. It misses what melted sooner, so it can be small in a hot run whose slab has gone. Its error is from the scatter between successive values, taken 1.6 times since they are correlated. The table also gives the share of each element's atoms in the slab that ended within 1.5 Å of where they began, and the share of the melt's atoms within 0.7 Å of the crystal's lattice, carried on beyond its faces, at the start and at the end. A run melts if its rise is over 6% and over twice its error. If instead no element kept 30% of its places, its slab counts as gone, by melting while it settled, provided that a colder run melted. Otherwise it has only left its places, as sliding would do too. It grows if half the melt ends on the lattice, or if the enthalpy fell by 6% and the share on the lattice rose by 10 points, since a cold melt also gives out heat by relaxing.

| T (K) | Rise (%) | F kept (%) | Ge kept (%) | Np kept (%) | Melt on the lattice (%) | Verdict |
| --- | --- | --- | --- | --- | --- | --- |
| 520 | -23 ± 11 | 70 | 72 | 82 | 4 to 3 | steady |
| 580 | -16 ± 13 | 62 | 62 | 88 | 5 to 8 | steady |
| 640 | -12 ± 12 | 48 | 44 | 60 | 5 to 8 | steady |
| 710 | 36 ± 24 | 7 | 9 | 12 | 6 to 3 | left its places |
| 770 | 63 ± 14 | 4 | 3 | 2 | 4 to 3 | melts |
| 840 | 63 ± 18 | 5 | 9 | 12 | 4 to 3 | melts |

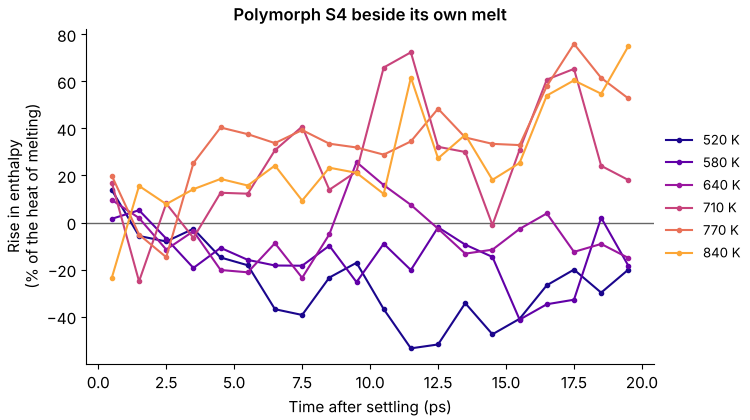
The enthalpy of a box of polymorph S4 and its melt against time, at 6 temperatures, from each run's start and as a share of the heat of melting. A rising line is melting, and a falling one is growth or a relaxing melt. A level line is a slab that neither melts nor grows, or one that has already gone.

Beside its own melt it melted from 770 K, and at 710 K did not clearly melt in 20 ps. It was never seen to grow, so the melting point may be well below 770 K, and below runs in which the slab stood. A complex crystal grows far more slowly than it melts, and a slab this thin can melt a little below the bulk. This is melting to a liquid of the same composition, and a real sample may first split into other compounds, which takes longer than any of these runs.

### Runs at fixed temperatures

Independent runs began from the crystal at rest. Each settled for 5 ps and was measured for 10 ps at zero pressure, and then ran for 10 ps in its mean cell with a weak thermostat, so that the vibrations are undisturbed. The temperatures were chosen from the runs above. The enthalpy is measured from the crystal at rest, and errors are from five blocks, taken 1.5 times since blocks so short are correlated.

| T set (K) | T found (K) | Enthalpy (meV/atom) | V (Å³/atom) | a (Å) | b (Å) | c (Å) | α (°) | β (°) | γ (°) |
| --- | --- | --- | --- | --- | --- | --- | --- | --- | --- |
| 300 | 289 | 74.0 ± 1.4 | 17.820 ± 0.066 | 8.503 ± 0.016 | 8.666 ± 0.015 | 9.044 ± 0.019 | 93.91 ± 0.24 | 96.83 ± 0.13 | 92.17 ± 0.29 |
| 400 | 405 | 106.9 ± 2.3 | 17.979 ± 0.065 | 8.549 ± 0.022 | 8.877 ± 0.029 | 8.835 ± 0.031 | 91.04 ± 0.41 | 94.68 ± 0.79 | 95.05 ± 0.16 |
| 475 | 489 | 131.8 ± 2.5 | 18.018 ± 0.093 | 8.605 ± 0.037 | 8.723 ± 0.046 | 9.063 ± 0.038 | 94.09 ± 0.75 | 100.26 ± 0.53 | 92.06 ± 0.53 |
| 550 | 541 | 144.7 ± 1.3 | 18.255 ± 0.038 | 8.624 ± 0.030 | 8.968 ± 0.059 | 8.908 ± 0.025 | 90.97 ± 0.37 | 99.96 ± 0.38 | 94.97 ± 0.29 |
| 650 | 663 | 186.8 ± 4.2 | 18.438 ± 0.190 | 8.589 ± 0.052 | 8.924 ± 0.071 | 9.019 ± 0.015 | 93.62 ± 0.78 | 96.97 ± 0.70 | 94.24 ± 0.40 |

A run that is still changing shows a drift. These are successive tenths of each measured stretch, as the enthalpy in meV per atom and V in Å³ per atom.

| Tenth | 300 K | 400 K | 475 K | 550 K | 650 K |
| --- | --- | --- | --- | --- | --- |
| 1 | 75.4, 17.582 | 102.1, 18.119 | 133.2, 17.783 | 147.4, 18.130 | 172.3, 18.205 |
| 2 | 74.6, 17.848 | 99.2, 17.888 | 141.4, 17.875 | 142.8, 18.340 | 188.3, 18.020 |
| 3 | 68.2, 17.692 | 106.7, 17.876 | 136.6, 18.126 | 139.6, 18.294 | 176.2, 17.965 |
| 4 | 72.8, 17.796 | 110.5, 17.922 | 131.0, 17.943 | 147.4, 18.076 | 185.3, 18.559 |
| 5 | 74.6, 17.857 | 108.6, 18.099 | 126.1, 17.825 | 143.3, 18.292 | 193.8, 18.510 |
| 6 | 72.7, 18.066 | 109.5, 18.178 | 130.1, 18.212 | 141.3, 18.169 | 193.4, 18.351 |
| 7 | 73.2, 17.808 | 110.5, 18.014 | 131.9, 18.217 | 145.1, 18.336 | 190.6, 18.396 |
| 8 | 77.4, 17.908 | 105.9, 17.866 | 128.6, 18.221 | 149.4, 18.290 | 183.6, 18.661 |
| 9 | 76.5, 17.710 | 103.6, 17.921 | 127.1, 18.148 | 150.7, 18.447 | 184.1, 18.831 |
| 10 | 74.5, 17.931 | 111.8, 17.912 | 131.7, 17.826 | 139.9, 18.178 | 201.0, 18.887 |

Straight lines were put through the runs at 300, 400 and 475 K. They take the two coldest runs, and further ones for as long as the framework stands, no element diffuses and the relaxed frame stays within 3 meV per atom of the coldest's (below). A line's slope is Σ (T − T̄) y / Σ (T − T̄)², where T is the temperature found and Σ (T − T̄)² = 20171 K². With y = ln V, the volume's expansion is 1.139/20171 = 56 ± 31 × 10⁻⁶/K. The same for a, b and c gives 59 ± 23, 44 ± 116 and -2 ± 141 × 10⁻⁶/K. With y the enthalpy in meV, the heat capacity is 5822/20171 = 0.2886 meV/K per atom, or 3.35 ± 0.16 k. The errors are from the blocks' errors, or from the points' scatter about the line where that is larger. These are means over that range with classical nuclei, and a classical harmonic crystal has exactly 3 k.

### Whether it survives

The last frame of each run was relaxed at 0 K, cell and all. A crystal that only vibrated returns to its starting energy, one that gathered defects ends above it, and an end below it is a lower structure or distortion that this box can hold. The framework counts as standing if the order's mean over the atoms is over 0.2 and some element's is over 0.3.

| T (K) | F order | Ge order | Np order | Mean order | Relaxed energy (meV/atom) | Relaxed V (Å³/atom) | Atoms off their sites |
| --- | --- | --- | --- | --- | --- | --- | --- |
| 300 | 0.83 | 0.74 | 0.97 | 0.84 | -2.0 | 17.530 | 4 F, 4 Ge |
| 400 | 0.68 | 0.71 | 0.94 | 0.72 | -1.7 | 17.363 | 20 F, 4 Ge |
| 475 | 0.66 | 0.76 | 0.81 | 0.69 | -0.6 | 17.782 | 11 F, 3 Ge, 1 Np |
| 550 | 0.57 | 0.66 | 0.85 | 0.61 | 4.6 | 17.666 | 41 F, 5 Ge, 4 Np |
| 650 | 0.07 | 0.28 | 0.31 | 0.12 | 11.3 | 18.174 | 97 F, 13 Ge, 17 Np |

The framework stood for 25 ps at 300, 400, 475 and 550 K. It lost most or all of its order at 650 K, whether by melting, by groups that turn or slide, or by a change of structure. That from 300 K ended 2.0 meV per atom below the starting structure, with 8 atoms more than 0.7 Å from any starting site of their element, and 400 and 475 K gave a lower state too. That from 650 K ended 11.3 meV per atom above the starting structure, with 127 atoms more than 0.7 Å from any starting site of their element, and 550 K gave a higher state too. No element's own diffusion was resolved while the framework stood.

Lost order needn't be melting: an element whose atoms stay, or that keeps a reflection well above chance (2/√atoms), is still ordered, as when groups turn or layers or chains slide. Its size is the Bragg amplitude per atom, at most 1, over three frames from the last fifth of the run, and only reflections over chance or 0.5 at rest are searched.

| T (K) | element | atoms | beyond 2 Å | beyond 6 Å | its strongest reflection | at rest | at the end | chance can give |
| --- | --- | --- | --- | --- | --- | --- | --- | --- |
| 650 | F | 112 | 40 | 1 | 0 3 -2 | 0.42 | 0.20 | 0.19 |
| 650 | Ge | 16 | 4 | 0 | 0 1 0 | 0.90 | 0.78 | 0.50 |
| 650 | Np | 20 | 2 | 0 | 0 0 2 | 0.93 | 0.66 | 0.45 |

### Thermal motion

The atoms' paths were followed over the last 20 ps of each run.

The mean squared displacement of F, in Å²:

| Time (ps) | 300 K | 400 K | 475 K | 550 K | 650 K |
| --- | --- | --- | --- | --- | --- |
| 0.05 | 0.063 | 0.088 | 0.103 | 0.118 | 0.146 |
| 0.10 | 0.129 | 0.179 | 0.212 | 0.246 | 0.309 |
| 0.15 | 0.166 | 0.229 | 0.275 | 0.320 | 0.411 |
| 0.20 | 0.186 | 0.256 | 0.314 | 0.369 | 0.483 |
| 0.30 | 0.201 | 0.288 | 0.364 | 0.432 | 0.586 |
| 0.50 | 0.214 | 0.319 | 0.434 | 0.504 | 0.724 |
| 0.80 | 0.219 | 0.341 | 0.472 | 0.570 | 0.876 |
| 1.25 | 0.194 | 0.340 | 0.484 | 0.584 | 1.043 |
| 2.00 | 0.186 | 0.326 | 0.529 | 0.596 | 1.285 |
| 3.00 | 0.204 | 0.318 | 0.564 | 0.644 | 1.645 |
| 4.00 | 0.191 | 0.327 | 0.591 | 0.670 | 1.919 |
| 5.00 | 0.211 | 0.345 | 0.623 | 0.689 | 2.251 |
| 6.00 | 0.191 | 0.307 | 0.624 | 0.732 | 2.524 |
| 7.00 | 0.193 | 0.332 | 0.632 | 0.774 | 2.826 |
| 8.00 | 0.183 | 0.320 | 0.652 | 0.746 | 3.095 |

The mean squared displacement of Ge, in Å²:

| Time (ps) | 300 K | 400 K | 475 K | 550 K | 650 K |
| --- | --- | --- | --- | --- | --- |
| 0.05 | 0.020 | 0.029 | 0.036 | 0.040 | 0.051 |
| 0.10 | 0.056 | 0.079 | 0.098 | 0.111 | 0.140 |
| 0.15 | 0.087 | 0.124 | 0.157 | 0.177 | 0.228 |
| 0.20 | 0.114 | 0.161 | 0.209 | 0.232 | 0.306 |
| 0.30 | 0.158 | 0.217 | 0.297 | 0.320 | 0.434 |
| 0.50 | 0.192 | 0.269 | 0.390 | 0.423 | 0.606 |
| 0.80 | 0.183 | 0.281 | 0.387 | 0.462 | 0.751 |
| 1.25 | 0.155 | 0.276 | 0.386 | 0.462 | 0.898 |
| 2.00 | 0.155 | 0.265 | 0.420 | 0.489 | 1.071 |
| 3.00 | 0.154 | 0.262 | 0.438 | 0.523 | 1.356 |
| 4.00 | 0.162 | 0.275 | 0.457 | 0.559 | 1.602 |
| 5.00 | 0.156 | 0.292 | 0.461 | 0.597 | 1.782 |
| 6.00 | 0.138 | 0.267 | 0.445 | 0.628 | 1.975 |
| 7.00 | 0.159 | 0.296 | 0.468 | 0.623 | 2.062 |
| 8.00 | 0.159 | 0.281 | 0.471 | 0.614 | 2.311 |

The mean squared displacement of Np, in Å²:

| Time (ps) | 300 K | 400 K | 475 K | 550 K | 650 K |
| --- | --- | --- | --- | --- | --- |
| 0.05 | 0.007 | 0.011 | 0.013 | 0.015 | 0.019 |
| 0.10 | 0.021 | 0.031 | 0.037 | 0.042 | 0.054 |
| 0.15 | 0.034 | 0.051 | 0.061 | 0.069 | 0.090 |
| 0.20 | 0.045 | 0.068 | 0.083 | 0.094 | 0.123 |
| 0.30 | 0.062 | 0.097 | 0.122 | 0.139 | 0.180 |
| 0.50 | 0.081 | 0.134 | 0.178 | 0.207 | 0.268 |
| 0.80 | 0.079 | 0.149 | 0.199 | 0.248 | 0.336 |
| 1.25 | 0.064 | 0.143 | 0.204 | 0.251 | 0.388 |
| 2.00 | 0.055 | 0.119 | 0.235 | 0.257 | 0.447 |
| 3.00 | 0.067 | 0.127 | 0.259 | 0.291 | 0.577 |
| 4.00 | 0.061 | 0.127 | 0.279 | 0.280 | 0.673 |
| 5.00 | 0.074 | 0.140 | 0.301 | 0.314 | 0.816 |
| 6.00 | 0.061 | 0.128 | 0.329 | 0.330 | 0.919 |
| 7.00 | 0.063 | 0.135 | 0.311 | 0.326 | 1.045 |
| 8.00 | 0.065 | 0.119 | 0.355 | 0.326 | 1.105 |

U is the variance of an atom's position along one direction, for the atoms that kept to one site, with their mean position over each picosecond within 1 Å of it, and B = 8π²U is the thermal factor that diffraction would measure. Their errors are from the scatter among copies of one site, and from how far the run was off its temperature, and are doubled, since the copies don't move independently. The counts and the furthest move compare an atom's mean position in the last picosecond with that in the first, so they leave out vibration and fast turning. D is a sixth of the slope of the mean squared displacement, between a tenth and four tenths of the run. It is resolved if it's over three times its error, from resampling the atoms, and ten atoms went beyond 2 Å, or if it's over twice its error and five went beyond 6 Å. The element then diffuses if two went beyond 6 Å, and otherwise D is an upper limit. Short of that, it changes place if any atom went beyond 2 Å, and strays if over a quarter of its atoms didn't keep to one site. Otherwise it vibrates, off its site if half its atoms ended over 0.5 Å from any. The box counts as shifted if a fifth of every element went beyond 2 Å, or lay off its sites once relaxed (half, if that changed the energy by over 1.5 meV per atom). U and B are then upper limits, and only an element that went half as far again as any other gets a D. A run that lost its order gets no D, which would not be this crystal's.

| T (K) | Element | Atoms | Kept one site | Median from a site (Å) | U (Å²) | B (Å²) | Over 2 Å | Over 6 Å | Furthest (Å) | D (cm²/s) | Verdict |
| --- | --- | --- | --- | --- | --- | --- | --- | --- | --- | --- | --- |
| 300 | F | 112 | 108 | 0.22 | 0.0313 ± 0.0024 | 2.47 ± 0.19 | 0 | 0 | 0.5 | not resolved | vibrates |
| 300 | Ge | 16 | 13 | 0.20 | 0.0258 ± 0.0029 | 2.03 ± 0.23 | 0 | 0 | 0.2 | not resolved | vibrates |
| 300 | Np | 20 | 20 | 0.14 | 0.0107 ± 0.0010 | 0.84 ± 0.08 | 0 | 0 | 0.2 | not resolved | vibrates |
| 400 | F | 112 | 97 | 0.32 | 0.0514 ± 0.0023 | 4.06 ± 0.18 | 0 | 0 | 1.3 | not resolved | vibrates |
| 400 | Ge | 16 | 13 | 0.47 | 0.0417 ± 0.0038 | 3.29 ± 0.30 | 0 | 0 | 0.8 | not resolved | vibrates |
| 400 | Np | 20 | 20 | 0.24 | 0.0216 ± 0.0015 | 1.71 ± 0.12 | 0 | 0 | 0.6 | not resolved | vibrates |
| 475 | F | 112 | 79 | 0.28 | 0.0731 ± 0.0052 | 5.78 ± 0.41 | 2 | 0 | 3.3 | not resolved | changes place |
| 475 | Ge | 16 | 10 | 0.31 | 0.0586 ± 0.0099 | 4.63 ± 0.78 | 0 | 0 | 1.0 | not resolved | strays |
| 475 | Np | 20 | 18 | 0.20 | 0.0450 ± 0.0055 | 3.56 ± 0.43 | 0 | 0 | 0.9 | not resolved | vibrates |
| 550 | F | 112 | 74 | 0.60 | 0.0824 ± 0.0047 | 6.50 ± 0.37 | 3 | 0 | 3.0 | not resolved | changes place |
| 550 | Ge | 16 | 12 | 0.55 | 0.0675 ± 0.0078 | 5.33 ± 0.61 | 0 | 0 | 1.3 | not resolved | vibrates off its site |
| 550 | Np | 20 | 17 | 0.49 | 0.0409 ± 0.0068 | 3.23 ± 0.53 | 0 | 0 | 1.2 | not resolved | vibrates |
| 650 | F | 112 | 8 | 1.25 | at most 0.1466 | at most 11.57 | 40 | 1 | 6.9 | not given | order lost |
| 650 | Ge | 16 | 0 | 1.39 | none | none | 4 | 0 | 3.3 | not given | order lost |
| 650 | Np | 20 | 2 | 1.23 | none | none | 2 | 0 | 2.4 | not given | order lost |

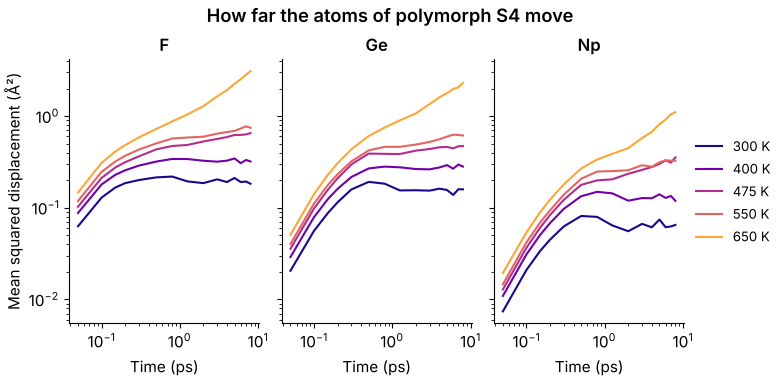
Each element's mean squared displacement against time in polymorph S4, with no defects put in. A level line is bounded motion, such as vibration or a group's turning, and one that keeps rising is hopping, diffusion or the sliding of layers or chains, or, in a run that lost its order, flow.

### Radial distributions

g(r) is the density of one element's atoms at a distance r from another's, over their mean density. It was gathered in the mean cell in steps of 0.05 Å, and is printed in steps of 0.1 Å from the first that isn't empty.

At 300 K:

| r (Å) | F–F | F–Ge | F–Np | Ge–Ge | Ge–Np | Np–Np |
| --- | --- | --- | --- | --- | --- | --- |
| 1.75 | 0 | 0.54 | 0 | 0 | 0 | 0 |
| 1.85 | 0 | 3.96 | 0 | 0 | 0 | 0 |
| 1.95 | 0 | 4.97 | 0.09 | 0 | 0 | 0 |
| 2.05 | 0 | 3.06 | 2.75 | 0 | 0 | 0 |
| 2.15 | 0 | 1.55 | 4.46 | 0 | 0 | 0 |
| 2.25 | 0 | 0.76 | 9.04 | 0 | 0 | 0 |
| 2.35 | 0.09 | 0.56 | 7.17 | 0 | 0 | 0 |
| 2.45 | 0.42 | 0.44 | 2.58 | 0 | 0 | 0 |
| 2.55 | 1.37 | 0.56 | 0.69 | 0 | 0 | 0 |
| 2.65 | 2.16 | 0.36 | 0.10 | 0 | 0 | 0 |
| 2.75 | 2.89 | 0.34 | 0.02 | 0 | 0 | 0 |
| 2.85 | 2.56 | 0.24 | 0 | 0 | 0 | 0 |
| 2.95 | 2.06 | 0.38 | 0 | 0 | 0 | 0 |
| 3.05 | 1.71 | 0.43 | 0.01 | 0 | 0 | 0 |
| 3.15 | 1.43 | 0.39 | 0.01 | 0 | 0 | 0 |
| 3.25 | 1.21 | 0.42 | 0.02 | 0 | 0 | 0 |
| 3.35 | 1.05 | 0.64 | 0.03 | 0 | 0 | 0 |
| 3.45 | 0.83 | 0.69 | 0.06 | 0.05 | 0 | 0 |
| 3.55 | 0.72 | 0.59 | 0.17 | 0.10 | 0 | 0 |
| 3.65 | 0.69 | 0.63 | 0.17 | 0.24 | 0.04 | 0 |
| 3.75 | 0.66 | 0.65 | 0.26 | 1.68 | 0 | 0.12 |
| 3.85 | 0.62 | 0.86 | 0.35 | 2.25 | 0.21 | 1.02 |
| 3.95 | 0.68 | 1.21 | 0.47 | 3.62 | 0.54 | 1.27 |
| 4.05 | 0.85 | 1.39 | 0.84 | 2.76 | 2.41 | 0.31 |
| 4.15 | 1.05 | 1.60 | 1.24 | 2.17 | 4.32 | 0.10 |
| 4.25 | 1.13 | 1.58 | 1.46 | 2.51 | 4.00 | 0.30 |
| 4.35 | 1.24 | 1.43 | 1.65 | 1.90 | 2.16 | 1.99 |

At 400 K:

| r (Å) | F–F | F–Ge | F–Np | Ge–Ge | Ge–Np | Np–Np |
| --- | --- | --- | --- | --- | --- | --- |
| 1.65 | 0 | 0.02 | 0 | 0 | 0 | 0 |
| 1.75 | 0 | 0.62 | 0 | 0 | 0 | 0 |
| 1.85 | 0 | 4.16 | 0 | 0 | 0 | 0 |
| 1.95 | 0 | 5.21 | 0.30 | 0 | 0 | 0 |
| 2.05 | 0 | 2.82 | 2.59 | 0 | 0 | 0 |
| 2.15 | 0 | 1.24 | 4.93 | 0 | 0 | 0 |
| 2.25 | 0.02 | 0.65 | 7.79 | 0 | 0 | 0 |
| 2.35 | 0.12 | 0.43 | 6.63 | 0 | 0 | 0 |
| 2.45 | 0.55 | 0.40 | 3.13 | 0 | 0 | 0 |
| 2.55 | 1.40 | 0.42 | 1.14 | 0 | 0 | 0 |
| 2.65 | 2.22 | 0.38 | 0.48 | 0 | 0 | 0 |
| 2.75 | 2.72 | 0.47 | 0.17 | 0 | 0 | 0 |
| 2.85 | 2.58 | 0.41 | 0.07 | 0 | 0 | 0 |
| 2.95 | 2.19 | 0.42 | 0.05 | 0 | 0 | 0 |
| 3.05 | 1.70 | 0.32 | 0.06 | 0 | 0 | 0 |
| 3.15 | 1.38 | 0.40 | 0.02 | 0 | 0 | 0 |
| 3.25 | 1.12 | 0.46 | 0.02 | 0 | 0 | 0 |
| 3.35 | 0.90 | 0.49 | 0.04 | 0 | 0 | 0 |
| 3.45 | 0.83 | 0.63 | 0.05 | 0.28 | 0 | 0 |
| 3.55 | 0.73 | 0.83 | 0.05 | 0.21 | 0 | 0 |
| 3.65 | 0.70 | 0.91 | 0.14 | 0.84 | 0.02 | 0 |
| 3.75 | 0.62 | 1.01 | 0.22 | 1.50 | 0.02 | 0.09 |
| 3.85 | 0.67 | 0.99 | 0.35 | 2.54 | 0.23 | 0.57 |
| 3.95 | 0.67 | 1.19 | 0.56 | 3.27 | 0.42 | 0.90 |
| 4.05 | 0.83 | 1.12 | 0.81 | 2.42 | 2.11 | 0.67 |
| 4.15 | 0.99 | 1.37 | 1.06 | 2.04 | 3.93 | 0.47 |
| 4.25 | 1.24 | 1.33 | 1.33 | 2.09 | 4.39 | 0.84 |
| 4.35 | 1.23 | 1.31 | 1.53 | 1.85 | 2.71 | 2.59 |

At 475 K:

| r (Å) | F–F | F–Ge | F–Np | Ge–Ge | Ge–Np | Np–Np |
| --- | --- | --- | --- | --- | --- | --- |
| 1.65 | 0 | 0.02 | 0 | 0 | 0 | 0 |
| 1.75 | 0 | 0.85 | 0 | 0 | 0 | 0 |
| 1.85 | 0 | 3.77 | 0 | 0 | 0 | 0 |
| 1.95 | 0 | 5.00 | 0.30 | 0 | 0 | 0 |
| 2.05 | 0 | 2.75 | 2.77 | 0 | 0 | 0 |
| 2.15 | 0 | 1.61 | 5.36 | 0 | 0 | 0 |
| 2.25 | 0.02 | 0.87 | 7.98 | 0 | 0 | 0 |
| 2.35 | 0.17 | 0.58 | 5.78 | 0 | 0 | 0 |
| 2.45 | 0.64 | 0.53 | 2.83 | 0 | 0 | 0 |
| 2.55 | 1.43 | 0.43 | 1.32 | 0 | 0 | 0 |
| 2.65 | 2.24 | 0.37 | 0.40 | 0 | 0 | 0 |
| 2.75 | 2.55 | 0.44 | 0.22 | 0 | 0 | 0 |
| 2.85 | 2.40 | 0.40 | 0.08 | 0 | 0 | 0 |
| 2.95 | 2.21 | 0.42 | 0.06 | 0 | 0 | 0 |
| 3.05 | 1.76 | 0.40 | 0.04 | 0 | 0 | 0 |
| 3.15 | 1.35 | 0.40 | 0.06 | 0 | 0 | 0 |
| 3.25 | 1.12 | 0.38 | 0.06 | 0.06 | 0 | 0 |
| 3.35 | 0.97 | 0.45 | 0.06 | 0.06 | 0 | 0 |
| 3.45 | 0.86 | 0.57 | 0.10 | 0.11 | 0.07 | 0 |
| 3.55 | 0.77 | 0.57 | 0.15 | 0.37 | 0.04 | 0 |
| 3.65 | 0.69 | 0.65 | 0.18 | 0.99 | 0.22 | 0 |
| 3.75 | 0.68 | 0.78 | 0.27 | 1.27 | 0.15 | 0.09 |
| 3.85 | 0.67 | 1.02 | 0.45 | 2.19 | 0.38 | 0.66 |
| 3.95 | 0.75 | 1.12 | 0.61 | 2.59 | 1.17 | 0.68 |
| 4.05 | 0.84 | 1.05 | 0.90 | 2.51 | 2.20 | 0.44 |
| 4.15 | 0.99 | 1.28 | 1.13 | 2.20 | 3.46 | 0.27 |
| 4.25 | 1.12 | 1.40 | 1.27 | 1.73 | 3.39 | 1.01 |
| 4.35 | 1.15 | 1.42 | 1.51 | 2.00 | 3.06 | 2.69 |

At 550 K:

| r (Å) | F–F | F–Ge | F–Np | Ge–Ge | Ge–Np | Np–Np |
| --- | --- | --- | --- | --- | --- | --- |
| 1.75 | 0 | 0.91 | 0 | 0 | 0 | 0 |
| 1.85 | 0 | 4.27 | 0 | 0 | 0 | 0 |
| 1.95 | 0 | 4.67 | 0.45 | 0 | 0 | 0 |
| 2.05 | 0 | 2.81 | 2.91 | 0 | 0 | 0 |
| 2.15 | 0.01 | 1.43 | 5.70 | 0 | 0 | 0 |
| 2.25 | 0.02 | 0.68 | 7.22 | 0 | 0 | 0 |
| 2.35 | 0.17 | 0.53 | 5.55 | 0 | 0 | 0 |
| 2.45 | 0.66 | 0.58 | 3.04 | 0 | 0 | 0 |
| 2.55 | 1.46 | 0.43 | 1.34 | 0 | 0 | 0 |
| 2.65 | 2.20 | 0.35 | 0.53 | 0 | 0 | 0 |
| 2.75 | 2.45 | 0.41 | 0.25 | 0 | 0 | 0 |
| 2.85 | 2.43 | 0.34 | 0.16 | 0 | 0 | 0 |
| 2.95 | 2.32 | 0.39 | 0.10 | 0 | 0 | 0 |
| 3.05 | 1.78 | 0.44 | 0.08 | 0 | 0 | 0 |
| 3.15 | 1.34 | 0.51 | 0.06 | 0 | 0 | 0 |
| 3.25 | 1.19 | 0.47 | 0.04 | 0.19 | 0 | 0 |
| 3.35 | 0.96 | 0.47 | 0.06 | 0.06 | 0 | 0 |
| 3.45 | 0.79 | 0.67 | 0.11 | 0.34 | 0 | 0 |
| 3.55 | 0.73 | 0.76 | 0.12 | 0.48 | 0.11 | 0 |
| 3.65 | 0.71 | 0.75 | 0.22 | 0.86 | 0.04 | 0 |
| 3.75 | 0.69 | 0.93 | 0.32 | 1.62 | 0.11 | 0.12 |
| 3.85 | 0.66 | 0.90 | 0.43 | 2.18 | 0.43 | 0.35 |
| 3.95 | 0.74 | 1.03 | 0.58 | 2.28 | 0.96 | 0.80 |
| 4.05 | 0.84 | 1.15 | 0.84 | 2.33 | 2.24 | 0.39 |
| 4.15 | 0.98 | 1.24 | 1.06 | 2.38 | 3.60 | 0.35 |
| 4.25 | 1.05 | 1.35 | 1.24 | 1.49 | 3.31 | 1.09 |

At 650 K:

| r (Å) | F–F | F–Ge | F–Np | Ge–Ge | Ge–Np | Np–Np |
| --- | --- | --- | --- | --- | --- | --- |
| 1.65 | 0 | 0.03 | 0 | 0 | 0 | 0 |
| 1.75 | 0 | 1.38 | 0 | 0 | 0 | 0 |
| 1.85 | 0 | 3.27 | 0 | 0 | 0 | 0 |
| 1.95 | 0 | 3.98 | 0.52 | 0 | 0 | 0 |
| 2.05 | 0 | 3.00 | 3.74 | 0 | 0 | 0 |
| 2.15 | 0 | 1.91 | 5.69 | 0 | 0 | 0 |
| 2.25 | 0.08 | 1.03 | 6.79 | 0 | 0 | 0 |
| 2.35 | 0.26 | 0.58 | 5.29 | 0 | 0 | 0 |
| 2.45 | 0.74 | 0.70 | 2.68 | 0 | 0 | 0 |
| 2.55 | 1.43 | 0.59 | 1.14 | 0 | 0 | 0 |
| 2.65 | 1.95 | 0.51 | 0.54 | 0 | 0 | 0 |
| 2.75 | 2.34 | 0.55 | 0.30 | 0 | 0 | 0 |
| 2.85 | 2.25 | 0.57 | 0.16 | 0 | 0 | 0 |
| 2.95 | 1.98 | 0.64 | 0.12 | 0.08 | 0 | 0 |
| 3.05 | 1.74 | 0.41 | 0.09 | 0 | 0 | 0 |
| 3.15 | 1.47 | 0.50 | 0.11 | 0.48 | 0 | 0 |
| 3.25 | 1.22 | 0.59 | 0.11 | 0.32 | 0 | 0 |
| 3.35 | 1.02 | 0.55 | 0.11 | 0.55 | 0.10 | 0 |
| 3.45 | 0.88 | 0.65 | 0.12 | 0.91 | 0.07 | 0 |
| 3.55 | 0.75 | 0.75 | 0.22 | 1.23 | 0.26 | 0.03 |
| 3.65 | 0.71 | 0.64 | 0.29 | 1.53 | 0.20 | 0.10 |
| 3.75 | 0.68 | 0.77 | 0.39 | 2.02 | 0.37 | 0.34 |
| 3.85 | 0.71 | 0.91 | 0.52 | 2.15 | 0.53 | 0.56 |
| 3.95 | 0.72 | 0.99 | 0.68 | 2.48 | 1.15 | 0.69 |
| 4.05 | 0.83 | 1.09 | 0.78 | 2.64 | 2.03 | 0.64 |
| 4.15 | 0.97 | 1.14 | 1.00 | 1.86 | 2.90 | 0.86 |
| 4.25 | 1.07 | 1.23 | 1.19 | 1.92 | 2.92 | 1.71 |
| 4.35 | 1.07 | 1.23 | 1.32 | 1.47 | 2.10 | 3.27 |

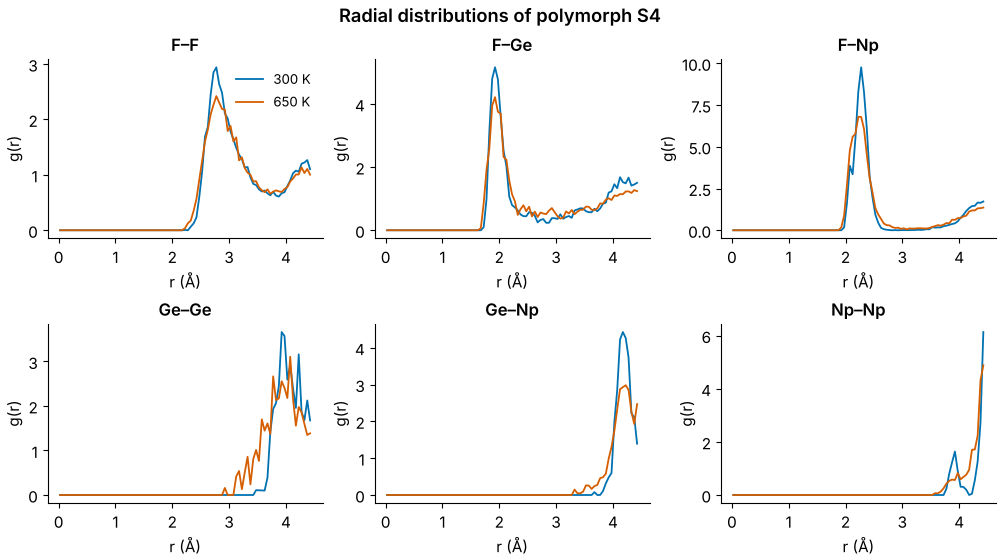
The radial distribution of each pair of elements in polymorph S4, at 300 and 650 K.

The number of neighbours is the integral of 4πr²ρ g(r) out to the minimum after the first peak, on the finer steps. A peak under 0.8 doesn't count, and a pair is left out unless g(r), smoothed, then falls to under 1 and under 0.6 of the peak within the range gathered.

| T (K) | Pair | Peak (Å) | Height | Minimum (Å) | Of the second round the first | Of the first round the second |
| --- | --- | --- | --- | --- | --- | --- |
| 300 | F–F | 2.78 | 2.9 | 3.85 | 9.84 | 9.84 |
| 400 | F–F | 2.83 | 2.8 | 3.80 | 9.41 | 9.41 |
| 475 | F–F | 2.78 | 2.7 | 3.80 | 9.45 | 9.45 |
| 550 | F–F | 2.78 | 2.6 | 3.85 | 9.58 | 9.58 |
| 650 | F–F | 2.78 | 2.4 | 3.75 | 8.85 | 8.85 |
| 300 | F–Ge | 1.93 | 5.2 | 2.85 | 0.56 | 3.91 |
| 400 | F–Ge | 1.93 | 5.9 | 3.05 | 0.59 | 4.16 |
| 475 | F–Ge | 1.93 | 5.6 | 3.20 | 0.66 | 4.63 |
| 550 | F–Ge | 1.93 | 5.2 | 2.90 | 0.55 | 3.88 |
| 650 | F–Ge | 1.93 | 4.2 | 3.10 | 0.66 | 4.64 |
| 300 | F–Np | 2.27 | 9.8 | 2.95 | 1.32 | 7.41 |
| 400 | F–Np | 2.27 | 8.1 | 3.25 | 1.36 | 7.59 |
| 475 | F–Np | 2.27 | 8.3 | 3.10 | 1.33 | 7.46 |
| 550 | F–Np | 2.27 | 7.7 | 3.30 | 1.34 | 7.50 |
| 650 | F–Np | 2.23 | 6.8 | 3.10 | 1.29 | 7.24 |
| 300 | Np–Np | 3.93 | 1.6 | 4.20 | 0.41 | 0.41 |

### Vibrational spectra

Each element's spectrum is the power of the Fourier transform of its velocities, in overlapping windows of 4 ps, with the frequencies corrected for the time step. For comparison the 444 harmonic modes of the same box were found at 0 K by finite displacements, up to 16.6 THz, and none is imaginary beyond 0.3i THz. The difference between the two is from expansion and anharmonic motion.

The spectrum of F in 1/THz, smoothed by a Gaussian of σ = 0.15 THz, up to 18.9 THz and without the empty rows:

| THz | Harmonic | 300 K | 400 K | 475 K | 550 K | 650 K |
| --- | --- | --- | --- | --- | --- | --- |
| 0.12 | 0.005 | 0.001 | 0.003 | 0.005 | 0.006 | 0.014 |
| 0.38 | 0.006 | 0.007 | 0.011 | 0.015 | 0.016 | 0.024 |
| 0.62 | 0.013 | 0.019 | 0.023 | 0.031 | 0.028 | 0.036 |
| 0.88 | 0.026 | 0.030 | 0.034 | 0.044 | 0.037 | 0.049 |
| 1.12 | 0.033 | 0.035 | 0.042 | 0.046 | 0.046 | 0.060 |
| 1.38 | 0.038 | 0.040 | 0.050 | 0.050 | 0.055 | 0.069 |
| 1.62 | 0.056 | 0.053 | 0.062 | 0.062 | 0.063 | 0.077 |
| 1.88 | 0.062 | 0.070 | 0.074 | 0.072 | 0.075 | 0.081 |
| 2.12 | 0.071 | 0.088 | 0.079 | 0.083 | 0.088 | 0.082 |
| 2.38 | 0.083 | 0.099 | 0.084 | 0.095 | 0.096 | 0.085 |
| 2.62 | 0.098 | 0.098 | 0.091 | 0.104 | 0.097 | 0.088 |
| 2.88 | 0.094 | 0.098 | 0.099 | 0.107 | 0.095 | 0.090 |
| 3.12 | 0.103 | 0.107 | 0.102 | 0.104 | 0.097 | 0.092 |
| 3.38 | 0.128 | 0.112 | 0.106 | 0.104 | 0.103 | 0.095 |
| 3.62 | 0.115 | 0.109 | 0.109 | 0.108 | 0.110 | 0.101 |
| 3.88 | 0.096 | 0.110 | 0.111 | 0.109 | 0.112 | 0.110 |
| 4.12 | 0.101 | 0.112 | 0.116 | 0.110 | 0.108 | 0.113 |
| 4.38 | 0.098 | 0.114 | 0.115 | 0.111 | 0.105 | 0.109 |
| 4.62 | 0.101 | 0.110 | 0.111 | 0.107 | 0.103 | 0.106 |
| 4.88 | 0.115 | 0.102 | 0.113 | 0.101 | 0.105 | 0.104 |
| 5.12 | 0.123 | 0.107 | 0.112 | 0.099 | 0.106 | 0.102 |
| 5.38 | 0.119 | 0.111 | 0.104 | 0.097 | 0.101 | 0.099 |
| 5.62 | 0.101 | 0.111 | 0.097 | 0.094 | 0.097 | 0.095 |
| 5.88 | 0.089 | 0.110 | 0.096 | 0.096 | 0.098 | 0.089 |
| 6.12 | 0.096 | 0.105 | 0.102 | 0.099 | 0.096 | 0.087 |
| 6.38 | 0.093 | 0.096 | 0.106 | 0.097 | 0.095 | 0.089 |
| 6.62 | 0.073 | 0.086 | 0.098 | 0.091 | 0.096 | 0.087 |
| 6.88 | 0.083 | 0.078 | 0.085 | 0.088 | 0.091 | 0.080 |
| 7.12 | 0.095 | 0.075 | 0.076 | 0.085 | 0.082 | 0.075 |
| 7.38 | 0.063 | 0.071 | 0.068 | 0.081 | 0.080 | 0.070 |
| 7.62 | 0.064 | 0.065 | 0.066 | 0.075 | 0.076 | 0.069 |
| 7.88 | 0.070 | 0.064 | 0.068 | 0.065 | 0.067 | 0.068 |
| 8.12 | 0.086 | 0.069 | 0.069 | 0.061 | 0.061 | 0.065 |
| 8.38 | 0.087 | 0.076 | 0.067 | 0.062 | 0.059 | 0.062 |
| 8.62 | 0.080 | 0.075 | 0.062 | 0.062 | 0.057 | 0.057 |
| 8.88 | 0.095 | 0.072 | 0.061 | 0.060 | 0.054 | 0.055 |
| 9.12 | 0.123 | 0.072 | 0.063 | 0.056 | 0.054 | 0.056 |
| 9.38 | 0.066 | 0.067 | 0.064 | 0.054 | 0.055 | 0.055 |
| 9.62 | 0.053 | 0.057 | 0.057 | 0.053 | 0.053 | 0.053 |
| 9.88 | 0.061 | 0.054 | 0.050 | 0.054 | 0.053 | 0.051 |
| 10.12 | 0.049 | 0.054 | 0.047 | 0.055 | 0.055 | 0.049 |
| 10.38 | 0.039 | 0.053 | 0.046 | 0.053 | 0.052 | 0.050 |
| 10.62 | 0.047 | 0.050 | 0.046 | 0.050 | 0.048 | 0.049 |
| 10.88 | 0.010 | 0.044 | 0.045 | 0.044 | 0.046 | 0.046 |
| 11.12 | 0.013 | 0.041 | 0.043 | 0.039 | 0.043 | 0.045 |
| 11.38 | 0.040 | 0.038 | 0.044 | 0.038 | 0.038 | 0.045 |
| 11.62 | 0.051 | 0.037 | 0.045 | 0.038 | 0.037 | 0.043 |
| 11.88 | 0.072 | 0.036 | 0.040 | 0.036 | 0.038 | 0.041 |
| 12.12 | 0.037 | 0.032 | 0.034 | 0.036 | 0.037 | 0.039 |
| 12.38 | 0.023 | 0.027 | 0.033 | 0.035 | 0.037 | 0.038 |
| 12.62 | 0.017 | 0.025 | 0.033 | 0.032 | 0.037 | 0.037 |
| 12.88 | 0.019 | 0.029 | 0.032 | 0.030 | 0.034 | 0.036 |
| 13.12 | 0.027 | 0.029 | 0.030 | 0.030 | 0.034 | 0.033 |
| 13.38 | 0.025 | 0.028 | 0.030 | 0.033 | 0.035 | 0.029 |
| 13.62 | 0.041 | 0.031 | 0.031 | 0.036 | 0.035 | 0.028 |
| 13.88 | 0.022 | 0.034 | 0.031 | 0.035 | 0.034 | 0.029 |
| 14.12 | 0.031 | 0.034 | 0.031 | 0.031 | 0.033 | 0.028 |
| 14.38 | 0.039 | 0.035 | 0.032 | 0.028 | 0.030 | 0.025 |
| 14.62 | 0.051 | 0.033 | 0.029 | 0.028 | 0.027 | 0.024 |
| 14.88 | 0.051 | 0.027 | 0.026 | 0.025 | 0.024 | 0.024 |
| 15.12 | 0.029 | 0.021 | 0.025 | 0.023 | 0.022 | 0.025 |
| 15.38 | 0.017 | 0.017 | 0.020 | 0.021 | 0.021 | 0.025 |
| 15.62 | 0.018 | 0.017 | 0.018 | 0.018 | 0.019 | 0.022 |
| 15.88 | 0.016 | 0.016 | 0.020 | 0.015 | 0.017 | 0.019 |
| 16.12 | 0.008 | 0.015 | 0.018 | 0.014 | 0.015 | 0.018 |
| 16.38 | 0.021 | 0.012 | 0.014 | 0.014 | 0.012 | 0.017 |
| 16.62 | 0.018 | 0.009 | 0.009 | 0.011 | 0.009 | 0.013 |
| 16.88 | 0.002 | 0.007 | 0.007 | 0.009 | 0.008 | 0.010 |
| 17.12 | 0.000 | 0.005 | 0.005 | 0.007 | 0.006 | 0.007 |
| 17.38 | 0.000 | 0.004 | 0.004 | 0.005 | 0.004 | 0.006 |
| 17.62 | 0.000 | 0.002 | 0.003 | 0.004 | 0.004 | 0.005 |
| 17.88 | 0.000 | 0.002 | 0.002 | 0.003 | 0.003 | 0.004 |
| 18.12 | 0.000 | 0.001 | 0.002 | 0.002 | 0.002 | 0.003 |
| 18.38 | 0.000 | 0.001 | 0.001 | 0.002 | 0.002 | 0.003 |
| 18.62 | 0.000 | 0.001 | 0.001 | 0.001 | 0.002 | 0.002 |
| 18.88 | 0.000 | 0.001 | 0.001 | 0.001 | 0.001 | 0.002 |

The spectrum of Ge in 1/THz, smoothed by a Gaussian of σ = 0.15 THz, up to 18.9 THz and without the empty rows:

| THz | Harmonic | 300 K | 400 K | 475 K | 550 K | 650 K |
| --- | --- | --- | --- | --- | --- | --- |
| 0.12 | 0.019 | 0.006 | 0.015 | 0.015 | 0.021 | 0.050 |
| 0.38 | 0.017 | 0.035 | 0.051 | 0.052 | 0.062 | 0.090 |
| 0.62 | 0.065 | 0.101 | 0.106 | 0.129 | 0.122 | 0.130 |
| 0.88 | 0.175 | 0.156 | 0.147 | 0.205 | 0.162 | 0.160 |
| 1.12 | 0.201 | 0.170 | 0.156 | 0.209 | 0.174 | 0.180 |
| 1.38 | 0.188 | 0.167 | 0.151 | 0.186 | 0.163 | 0.187 |
| 1.62 | 0.194 | 0.166 | 0.154 | 0.178 | 0.154 | 0.186 |
| 1.88 | 0.211 | 0.159 | 0.175 | 0.161 | 0.175 | 0.180 |
| 2.12 | 0.163 | 0.155 | 0.182 | 0.152 | 0.189 | 0.184 |
| 2.38 | 0.127 | 0.149 | 0.157 | 0.151 | 0.168 | 0.183 |
| 2.62 | 0.145 | 0.128 | 0.141 | 0.157 | 0.149 | 0.162 |
| 2.88 | 0.140 | 0.120 | 0.143 | 0.151 | 0.146 | 0.148 |
| 3.12 | 0.126 | 0.135 | 0.149 | 0.136 | 0.146 | 0.137 |
| 3.38 | 0.155 | 0.139 | 0.152 | 0.128 | 0.146 | 0.121 |
| 3.62 | 0.124 | 0.125 | 0.136 | 0.122 | 0.145 | 0.124 |
| 3.88 | 0.086 | 0.127 | 0.123 | 0.116 | 0.134 | 0.131 |
| 4.12 | 0.095 | 0.136 | 0.120 | 0.108 | 0.125 | 0.122 |
| 4.38 | 0.096 | 0.145 | 0.108 | 0.112 | 0.124 | 0.104 |
| 4.62 | 0.097 | 0.141 | 0.101 | 0.115 | 0.112 | 0.089 |
| 4.88 | 0.112 | 0.119 | 0.105 | 0.100 | 0.099 | 0.085 |
| 5.12 | 0.112 | 0.103 | 0.100 | 0.089 | 0.090 | 0.084 |
| 5.38 | 0.109 | 0.094 | 0.090 | 0.086 | 0.082 | 0.076 |
| 5.62 | 0.084 | 0.085 | 0.085 | 0.081 | 0.073 | 0.064 |
| 5.88 | 0.069 | 0.082 | 0.081 | 0.076 | 0.063 | 0.056 |
| 6.12 | 0.088 | 0.084 | 0.075 | 0.073 | 0.059 | 0.058 |
| 6.38 | 0.058 | 0.081 | 0.064 | 0.067 | 0.059 | 0.059 |
| 6.62 | 0.049 | 0.067 | 0.056 | 0.061 | 0.055 | 0.056 |
| 6.88 | 0.068 | 0.059 | 0.048 | 0.057 | 0.046 | 0.048 |
| 7.12 | 0.059 | 0.061 | 0.041 | 0.053 | 0.041 | 0.041 |
| 7.38 | 0.034 | 0.058 | 0.040 | 0.044 | 0.040 | 0.038 |
| 7.62 | 0.052 | 0.049 | 0.039 | 0.036 | 0.036 | 0.036 |
| 7.88 | 0.034 | 0.038 | 0.034 | 0.030 | 0.032 | 0.033 |
| 8.12 | 0.028 | 0.029 | 0.032 | 0.025 | 0.029 | 0.028 |
| 8.38 | 0.021 | 0.026 | 0.030 | 0.024 | 0.026 | 0.026 |
| 8.62 | 0.020 | 0.024 | 0.029 | 0.023 | 0.024 | 0.025 |
| 8.88 | 0.028 | 0.023 | 0.027 | 0.022 | 0.022 | 0.025 |
| 9.12 | 0.028 | 0.021 | 0.025 | 0.022 | 0.024 | 0.023 |
| 9.38 | 0.014 | 0.018 | 0.027 | 0.022 | 0.023 | 0.022 |
| 9.62 | 0.017 | 0.016 | 0.025 | 0.021 | 0.021 | 0.021 |
| 9.88 | 0.034 | 0.016 | 0.021 | 0.021 | 0.022 | 0.022 |
| 10.12 | 0.030 | 0.017 | 0.021 | 0.021 | 0.023 | 0.020 |
| 10.38 | 0.015 | 0.017 | 0.023 | 0.018 | 0.022 | 0.018 |
| 10.62 | 0.015 | 0.017 | 0.023 | 0.017 | 0.022 | 0.016 |
| 10.88 | 0.003 | 0.017 | 0.023 | 0.015 | 0.021 | 0.014 |
| 11.12 | 0.005 | 0.016 | 0.023 | 0.013 | 0.018 | 0.014 |
| 11.38 | 0.015 | 0.014 | 0.020 | 0.013 | 0.015 | 0.014 |
| 11.62 | 0.029 | 0.013 | 0.018 | 0.012 | 0.014 | 0.014 |
| 11.88 | 0.044 | 0.013 | 0.017 | 0.011 | 0.016 | 0.013 |
| 12.12 | 0.022 | 0.011 | 0.015 | 0.010 | 0.015 | 0.012 |
| 12.38 | 0.011 | 0.010 | 0.014 | 0.010 | 0.013 | 0.011 |
| 12.62 | 0.007 | 0.009 | 0.014 | 0.011 | 0.013 | 0.012 |
| 12.88 | 0.008 | 0.009 | 0.014 | 0.010 | 0.013 | 0.012 |
| 13.12 | 0.013 | 0.009 | 0.014 | 0.010 | 0.013 | 0.011 |
| 13.38 | 0.016 | 0.009 | 0.014 | 0.011 | 0.013 | 0.010 |
| 13.62 | 0.027 | 0.009 | 0.012 | 0.012 | 0.013 | 0.010 |
| 13.88 | 0.014 | 0.010 | 0.012 | 0.011 | 0.012 | 0.011 |
| 14.12 | 0.017 | 0.013 | 0.013 | 0.011 | 0.011 | 0.010 |
| 14.38 | 0.019 | 0.015 | 0.013 | 0.010 | 0.010 | 0.010 |
| 14.62 | 0.023 | 0.016 | 0.013 | 0.011 | 0.010 | 0.010 |
| 14.88 | 0.019 | 0.015 | 0.015 | 0.011 | 0.011 | 0.010 |
| 15.12 | 0.016 | 0.013 | 0.016 | 0.011 | 0.012 | 0.010 |
| 15.38 | 0.013 | 0.012 | 0.013 | 0.012 | 0.011 | 0.011 |
| 15.62 | 0.015 | 0.013 | 0.012 | 0.012 | 0.010 | 0.011 |
| 15.88 | 0.012 | 0.014 | 0.014 | 0.011 | 0.010 | 0.011 |
| 16.12 | 0.005 | 0.014 | 0.013 | 0.012 | 0.009 | 0.013 |
| 16.38 | 0.016 | 0.011 | 0.010 | 0.012 | 0.008 | 0.013 |
| 16.62 | 0.012 | 0.009 | 0.008 | 0.011 | 0.008 | 0.010 |
| 16.88 | 0.001 | 0.007 | 0.006 | 0.010 | 0.007 | 0.008 |
| 17.12 | 0.000 | 0.006 | 0.005 | 0.008 | 0.006 | 0.006 |
| 17.38 | 0.000 | 0.004 | 0.003 | 0.005 | 0.004 | 0.005 |
| 17.62 | 0.000 | 0.002 | 0.002 | 0.004 | 0.003 | 0.004 |
| 17.88 | 0.000 | 0.002 | 0.002 | 0.003 | 0.002 | 0.004 |
| 18.12 | 0.000 | 0.001 | 0.001 | 0.002 | 0.002 | 0.003 |
| 18.38 | 0.000 | 0.001 | 0.001 | 0.001 | 0.001 | 0.002 |
| 18.62 | 0.000 | 0.001 | 0.001 | 0.001 | 0.001 | 0.002 |
| 18.88 | 0.000 | 0.001 | 0.001 | 0.001 | 0.001 | 0.001 |

The spectrum of Np in 1/THz, smoothed by a Gaussian of σ = 0.15 THz, up to 18.9 THz and without the empty rows:

| THz | Harmonic | 300 K | 400 K | 475 K | 550 K | 650 K |
| --- | --- | --- | --- | --- | --- | --- |
| 0.12 | 0.062 | 0.010 | 0.025 | 0.041 | 0.050 | 0.071 |
| 0.38 | 0.065 | 0.054 | 0.096 | 0.124 | 0.136 | 0.140 |
| 0.62 | 0.134 | 0.135 | 0.190 | 0.229 | 0.222 | 0.204 |
| 0.88 | 0.204 | 0.211 | 0.236 | 0.274 | 0.245 | 0.243 |
| 1.12 | 0.228 | 0.217 | 0.237 | 0.247 | 0.236 | 0.268 |
| 1.38 | 0.230 | 0.193 | 0.224 | 0.206 | 0.228 | 0.265 |
| 1.62 | 0.180 | 0.193 | 0.206 | 0.181 | 0.208 | 0.233 |
| 1.88 | 0.139 | 0.185 | 0.197 | 0.173 | 0.180 | 0.198 |
| 2.12 | 0.158 | 0.182 | 0.207 | 0.178 | 0.179 | 0.183 |
| 2.38 | 0.170 | 0.190 | 0.197 | 0.195 | 0.183 | 0.189 |
| 2.62 | 0.210 | 0.192 | 0.174 | 0.199 | 0.171 | 0.185 |
| 2.88 | 0.157 | 0.181 | 0.163 | 0.183 | 0.153 | 0.174 |
| 3.12 | 0.129 | 0.175 | 0.147 | 0.164 | 0.145 | 0.156 |
| 3.38 | 0.187 | 0.164 | 0.139 | 0.141 | 0.148 | 0.130 |
| 3.62 | 0.177 | 0.141 | 0.140 | 0.121 | 0.146 | 0.116 |
| 3.88 | 0.150 | 0.133 | 0.124 | 0.112 | 0.134 | 0.111 |
| 4.12 | 0.148 | 0.137 | 0.110 | 0.112 | 0.126 | 0.104 |
| 4.38 | 0.108 | 0.139 | 0.108 | 0.106 | 0.119 | 0.089 |
| 4.62 | 0.095 | 0.127 | 0.105 | 0.095 | 0.099 | 0.078 |
| 4.88 | 0.106 | 0.107 | 0.104 | 0.083 | 0.082 | 0.073 |
| 5.12 | 0.100 | 0.095 | 0.099 | 0.075 | 0.075 | 0.067 |
| 5.38 | 0.094 | 0.086 | 0.082 | 0.072 | 0.065 | 0.055 |
| 5.62 | 0.074 | 0.072 | 0.066 | 0.065 | 0.057 | 0.048 |
| 5.88 | 0.056 | 0.062 | 0.062 | 0.055 | 0.053 | 0.044 |
| 6.12 | 0.061 | 0.061 | 0.060 | 0.046 | 0.049 | 0.040 |
| 6.38 | 0.049 | 0.061 | 0.051 | 0.039 | 0.045 | 0.036 |
| 6.62 | 0.041 | 0.054 | 0.042 | 0.036 | 0.041 | 0.031 |
| 6.88 | 0.048 | 0.041 | 0.035 | 0.034 | 0.034 | 0.025 |
| 7.12 | 0.049 | 0.035 | 0.029 | 0.033 | 0.026 | 0.021 |
| 7.38 | 0.026 | 0.031 | 0.023 | 0.029 | 0.020 | 0.021 |
| 7.62 | 0.019 | 0.025 | 0.020 | 0.024 | 0.018 | 0.020 |
| 7.88 | 0.013 | 0.020 | 0.017 | 0.018 | 0.016 | 0.018 |
| 8.12 | 0.014 | 0.017 | 0.014 | 0.015 | 0.014 | 0.015 |
| 8.38 | 0.025 | 0.017 | 0.012 | 0.014 | 0.013 | 0.013 |
| 8.62 | 0.016 | 0.017 | 0.012 | 0.013 | 0.011 | 0.012 |
| 8.88 | 0.017 | 0.016 | 0.011 | 0.012 | 0.010 | 0.011 |
| 9.12 | 0.024 | 0.015 | 0.011 | 0.012 | 0.010 | 0.011 |
| 9.38 | 0.013 | 0.013 | 0.012 | 0.011 | 0.010 | 0.011 |
| 9.62 | 0.008 | 0.011 | 0.011 | 0.011 | 0.010 | 0.012 |
| 9.88 | 0.008 | 0.010 | 0.009 | 0.011 | 0.010 | 0.012 |
| 10.12 | 0.008 | 0.011 | 0.008 | 0.011 | 0.010 | 0.011 |
| 10.38 | 0.007 | 0.010 | 0.008 | 0.010 | 0.010 | 0.011 |
| 10.62 | 0.009 | 0.009 | 0.008 | 0.010 | 0.008 | 0.011 |
| 10.88 | 0.002 | 0.007 | 0.008 | 0.009 | 0.008 | 0.010 |
| 11.12 | 0.002 | 0.006 | 0.006 | 0.008 | 0.007 | 0.011 |
| 11.38 | 0.007 | 0.006 | 0.006 | 0.007 | 0.007 | 0.010 |
| 11.62 | 0.006 | 0.006 | 0.007 | 0.008 | 0.007 | 0.010 |
| 11.88 | 0.007 | 0.005 | 0.006 | 0.007 | 0.007 | 0.009 |
| 12.12 | 0.004 | 0.005 | 0.005 | 0.007 | 0.007 | 0.008 |
| 12.38 | 0.002 | 0.004 | 0.005 | 0.007 | 0.007 | 0.008 |
| 12.62 | 0.002 | 0.004 | 0.006 | 0.006 | 0.008 | 0.009 |
| 12.88 | 0.002 | 0.004 | 0.006 | 0.006 | 0.007 | 0.009 |
| 13.12 | 0.003 | 0.004 | 0.006 | 0.007 | 0.007 | 0.008 |
| 13.38 | 0.002 | 0.003 | 0.006 | 0.007 | 0.007 | 0.008 |
| 13.62 | 0.004 | 0.004 | 0.006 | 0.008 | 0.008 | 0.007 |
| 13.88 | 0.003 | 0.006 | 0.006 | 0.008 | 0.009 | 0.007 |
| 14.12 | 0.009 | 0.009 | 0.008 | 0.009 | 0.010 | 0.008 |
| 14.38 | 0.013 | 0.012 | 0.010 | 0.009 | 0.010 | 0.007 |
| 14.62 | 0.016 | 0.012 | 0.010 | 0.009 | 0.008 | 0.007 |
| 14.88 | 0.015 | 0.010 | 0.008 | 0.009 | 0.007 | 0.008 |
| 15.12 | 0.008 | 0.006 | 0.007 | 0.008 | 0.007 | 0.008 |
| 15.38 | 0.004 | 0.004 | 0.006 | 0.006 | 0.007 | 0.008 |
| 15.62 | 0.002 | 0.003 | 0.006 | 0.004 | 0.006 | 0.007 |
| 15.88 | 0.002 | 0.003 | 0.005 | 0.003 | 0.005 | 0.005 |
| 16.12 | 0.001 | 0.003 | 0.004 | 0.002 | 0.004 | 0.004 |
| 16.38 | 0.004 | 0.002 | 0.004 | 0.003 | 0.003 | 0.004 |
| 16.62 | 0.004 | 0.002 | 0.002 | 0.002 | 0.002 | 0.004 |
| 16.88 | 0.000 | 0.001 | 0.001 | 0.001 | 0.001 | 0.003 |
| 17.12 | 0.000 | 0.001 | 0.001 | 0.001 | 0.001 | 0.002 |
| 17.38 | 0.000 | 0.001 | 0.001 | 0.001 | 0.001 | 0.001 |
| 17.62 | 0.000 | 0.000 | 0.001 | 0.001 | 0.001 | 0.001 |
| 17.88 | 0.000 | 0.000 | 0.000 | 0.000 | 0.001 | 0.001 |
| 18.12 | 0.000 | 0.000 | 0.000 | 0.000 | 0.000 | 0.001 |
| 18.38 | 0.000 | 0.000 | 0.000 | 0.000 | 0.000 | 0.001 |
| 18.62 | 0.000 | 0.000 | 0.000 | 0.000 | 0.000 | 0.001 |

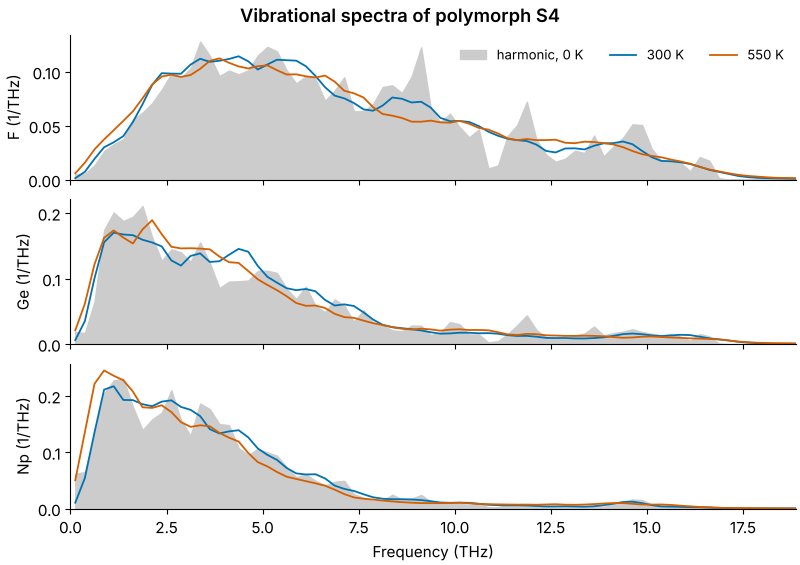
Each element's vibrational spectrum in polymorph S4, from its velocities at 300 and 550 K, over the harmonic spectrum of the same box at 0 K (grey). Each curve has an area of 1.

Each element's mean frequency is the first moment of its spectrum before smoothing, from 0.2 THz to a quarter above the highest harmonic mode. Broad tails count in it, so it can rise while the peaks fall. The table has it in THz, with the error from the scatter between parts of the run, as a root mean square over the temperatures, and its change from the harmonic one.

| Element | Harmonic | 300 K | 400 K | 475 K | 550 K | 650 K |
| --- | --- | --- | --- | --- | --- | --- |
| F | 7.01 | 6.89 ± 0.12 (−1.8%) | 6.90 ± 0.12 (−1.6%) | 6.85 ± 0.12 (−2.3%) | 6.88 ± 0.12 (−1.9%) | 6.87 ± 0.12 (−1.9%) |
| Ge | 4.73 | 4.72 ± 0.10 (−0.1%) | 4.80 ± 0.10 (+1.4%) | 4.50 ± 0.10 (−4.9%) | 4.55 ± 0.10 (−3.8%) | 4.42 ± 0.10 (−6.6%) |
| Np | 3.60 | 3.73 ± 0.15 (+3.5%) | 3.53 ± 0.15 (−1.9%) | 3.48 ± 0.15 (−3.5%) | 3.47 ± 0.15 (−3.7%) | 3.41 ± 0.15 (−5.3%) |
